# Simulated properties of K2Ca2Ge3F18, polymorph S17

The nominal charges in K2Ca2Ge3F18 are K +1, Ca +2, Ge +4 and F -1. A structure search gave the polymorphs and their orderings their names. “The learned potential” is the interatomic potential of that search. Our DFT code, like VASP, is a plane-wave DFT code. These logs supplement a report on the compound, whose other calculations supply the inputs that aren't derived here.

S17, an ordered state, as relaxed in r²SCAN+rVV10 with no U, in fractional coordinates:
P21/c; a 4.823, b 15.356, c 9.141, α 90.0, β 92.8, γ 90.0
K 4e 0.674 0.453 0.166
Ca 4e 0.373 0.833 0.870
Ge 4e 0.788 0.814 0.545
Ge 2a 0.000 0.000 0.000
F 4e 0.883 0.578 0.993
F 4e 0.410 0.196 0.629
F 4e 0.353 0.209 0.919
F 4e 0.157 0.600 0.565
F 4e 0.294 0.442 0.582
F 4e 0.032 0.181 0.278
F 4e 0.173 0.985 0.831
F 4e 0.506 0.133 0.368
F 4e 0.089 0.729 0.966
K has 10 F at 2.62–3.11 Å; Ca has 8 F at 2.30–2.54 Å; Ge has 6 F at 1.79–1.84 Å.
By those neighbours, the K polyhedra share edges and faces with one another and form chains; no two Ca share an anion; no two Ge share an anion. All the bonds between cations and anions together form a three-dimensional network.

A calculation below may use another cell or other axes, or relax the structure again.

## Charges and bonding of K2Ca2Ge3F18 in polymorph S17

It is one ordered structure, in space group P21/c.

Bader's analysis divides space at the surfaces across which the electron density has no gradient, so that each nucleus has a basin. The basins were found in the density of all electrons, rebuilt from the projector-augmented waves, with the weights of Yu and Trinkle in critic2. The smooth valence density was then added up in them, since a grid can't resolve the cusps at the nuclei.

The cell has 50 atoms, and these vectors in Å, which fix the axes x, y and z and all fractional coordinates: a₁ = (-4.8232, 0.0000, -0.0001); a₂ = (0.4394, 0.0000, -9.1304); a₃ = (0.0000, -15.3555, 0.0000). The density is that of r²SCAN+rVV10 in VASP at 600 eV, on a 4×2×1 mesh of k-points, and is tabulated on a grid of 72×144×240 points.

```
       N       E                     dE             d eps       ncg     rms          rms(c)
DAV:   1    -0.421908429558E+03   -0.42191E+03   -0.94970E+00  4328   0.209E+01    0.294E+00
DAV:   2    -0.421944227390E+03   -0.35798E-01   -0.12881E+00  5376   0.940E+00    0.478E+00
DAV:   3    -0.421959852642E+03   -0.15625E-01   -0.10520E-01  4784   0.161E+00    0.509E+00
DAV:   4    -0.421957623015E+03    0.22296E-02   -0.83630E-03  5840   0.587E-01    0.482E+00
DAV:   5    -0.421944299554E+03    0.13323E-01   -0.49692E-02  4552   0.200E+00    0.274E+00
DAV:   6    -0.421945004255E+03   -0.70470E-03   -0.12132E-02  4984   0.578E-01    0.242E+00
DAV:   7    -0.421944889997E+03    0.11426E-03   -0.92261E-04  5448   0.134E-01    0.240E+00
DAV:   8    -0.421945059584E+03   -0.16959E-03   -0.39660E-05  2752   0.556E-02    0.242E+00
DAV:   9    -0.421943810654E+03    0.12489E-02   -0.46510E-03  4512   0.551E-01    0.189E+00
DAV:  10    -0.421943839089E+03   -0.28435E-04   -0.95411E-04  4768   0.138E-01    0.185E+00
DAV:  11    -0.421943916694E+03   -0.77605E-04   -0.72337E-04  4336   0.237E-01    0.174E+00
DAV:  12    -0.421945456933E+03   -0.15402E-02   -0.38603E-03  4736   0.498E-01    0.210E+00
DAV:  13    -0.421951245984E+03   -0.57891E-02   -0.16872E-02  4888   0.116E+00    0.344E+00
DAV:  14    -0.421946808276E+03    0.44377E-02   -0.87510E-03  4984   0.955E-01    0.238E+00
DAV:  15    -0.421946667720E+03    0.14056E-03   -0.29507E-03  5328   0.309E-01    0.207E+00
DAV:  16    -0.421946464325E+03    0.20340E-03   -0.54618E-04  4672   0.242E-01    0.197E+00
DAV:  17    -0.421946134549E+03    0.32978E-03   -0.26875E-04  4672   0.846E-02    0.179E+00
DAV:  18    -0.421945514767E+03    0.61978E-03   -0.44449E-04  4440   0.118E-01    0.144E+00
DAV:  19    -0.421944190262E+03    0.13245E-02   -0.43940E-03  4544   0.396E-01    0.424E-01
DAV:  20    -0.421944238109E+03   -0.47848E-04   -0.10243E-03  4888   0.168E-01    0.340E-01
DAV:  21    -0.421944269485E+03   -0.31375E-04   -0.46984E-05  2912   0.667E-02    0.367E-01
DAV:  22    -0.421944223068E+03    0.46417E-04   -0.20786E-05  2176   0.478E-02    0.316E-01
DAV:  23    -0.421944051372E+03    0.17170E-03   -0.62941E-04  4208   0.194E-01    0.123E-01
DAV:  24    -0.421944074976E+03   -0.23604E-04   -0.16441E-04  4552   0.873E-02    0.969E-02
DAV:  25    -0.421944059805E+03    0.15172E-04   -0.17407E-05  2024   0.296E-02    0.589E-02
DAV:  26    -0.421944051066E+03    0.87391E-05   -0.16431E-05  1912   0.297E-02
   1 F= -.42194405E+03 E0= -.42194405E+03  d E =-.153380E-14
```

This is critic2's table, with the atoms in order of atomic number. Volumes are in bohr³, each of 0.14818 Å³. The last column has the valence electrons in each basin, and the columns cp, ncp and mult, which label the sites, aren't used. Nor are Pop and Lap, the sums of the whole density and its Laplacian, which the cusps spoil.

```
* Integrated atomic properties
# Integrable properties 1 to 4
# Id   cp   ncp   Name  Z   mult     Volume            Pop             Lap          electrons
  1    1    1      F    9   --   1.01539751E+02  9.72786937E+00 -3.35608213E-01  7.75629499E+00
  2    2    2      F    9   --   9.55852480E+01  9.71243543E+00  1.21719439E-02  7.76217976E+00
  3    3    2      F    9   --   9.55852480E+01  9.71243543E+00  1.21719439E-02  7.76217976E+00
  4    4    3      F    9   --   1.00044241E+02  9.71230061E+00 -2.29651481E-02  7.74790754E+00
  5    5    1      F    9   --   1.01539751E+02  9.72786937E+00 -3.35608213E-01  7.75629499E+00
  6    6    4      F    9   --   9.94847948E+01  9.74900455E+00 -2.39604475E+00  7.75436962E+00
  7    7    5      F    9   --   8.99428463E+01  9.85495905E+00  4.74530993E-01  7.76425751E+00
  8    8    5      F    9   --   8.99428463E+01  9.85495905E+00  4.74530993E-01  7.76425751E+00
  9    9    6      F    9   --   9.69870928E+01  9.75491639E+00 -2.35418481E-02  7.76100341E+00
  10   10   3      F    9   --   1.00044241E+02  9.71230061E+00 -2.29651481E-02  7.74790754E+00
  11   11   6      F    9   --   9.69870928E+01  9.75491639E+00 -2.35418481E-02  7.76100341E+00
  12   12   7      F    9   --   1.02861528E+02  9.68840976E+00 -2.18759502E+00  7.75858653E+00
  13   13   1      F    9   --   1.01539751E+02  9.72786937E+00 -3.35608212E-01  7.75629499E+00
  14   14   8      F    9   --   9.41464669E+01  9.78208578E+00 -9.23937270E-02  7.77185934E+00
  15   15   6      F    9   --   9.69870928E+01  9.75491639E+00 -2.35418481E-02  7.76100341E+00
  16   16   8      F    9   --   9.41464669E+01  9.78208578E+00 -9.23937270E-02  7.77185934E+00
  17   17   8      F    9   --   9.41464669E+01  9.78208578E+00 -9.23937270E-02  7.77185934E+00
  18   18   1      F    9   --   1.01539751E+02  9.72786937E+00 -3.35608212E-01  7.75629499E+00
  19   19   8      F    9   --   9.41464669E+01  9.78208578E+00 -9.23937270E-02  7.77185934E+00
  20   20   6      F    9   --   9.69870928E+01  9.75491639E+00 -2.35418481E-02  7.76100341E+00
  21   21   9      F    9   --   9.41281355E+01  9.76119693E+00  1.43103880E+00  7.75848195E+00
  22   22   2      F    9   --   9.55852480E+01  9.71243543E+00  1.21719439E-02  7.76217976E+00
  23   23   9      F    9   --   9.41281355E+01  9.76119693E+00  1.43103880E+00  7.75848195E+00
  24   24   3      F    9   --   1.00044241E+02  9.71230061E+00 -2.29651481E-02  7.74790754E+00
  25   25   3      F    9   --   1.00044241E+02  9.71230061E+00 -2.29651481E-02  7.74790754E+00
  26   26   9      F    9   --   9.41281355E+01  9.76119693E+00  1.43103880E+00  7.75848195E+00
  27   27   2      F    9   --   9.55852480E+01  9.71243543E+00  1.21719439E-02  7.76217976E+00
  28   28   9      F    9   --   9.41281355E+01  9.76119693E+00  1.43103880E+00  7.75848195E+00
  29   29   4      F    9   --   9.94847948E+01  9.74900455E+00 -2.39604475E+00  7.75436962E+00
  30   30   4      F    9   --   9.94847948E+01  9.74900455E+00 -2.39604475E+00  7.75436962E+00
  31   31   7      F    9   --   1.02861528E+02  9.68840976E+00 -2.18759502E+00  7.75858653E+00
  32   32   5      F    9   --   8.99428463E+01  9.85495905E+00  4.74530993E-01  7.76425751E+00
  33   33   7      F    9   --   1.02861528E+02  9.68840976E+00 -2.18759502E+00  7.75858653E+00
  34   34   5      F    9   --   8.99428463E+01  9.85495905E+00  4.74530993E-01  7.76425751E+00
  35   35   4      F    9   --   9.94847948E+01  9.74900455E+00 -2.39604475E+00  7.75436962E+00
  36   36   7      F    9   --   1.02861528E+02  9.68840976E+00 -2.18759502E+00  7.75858653E+00
  37   37   10     K    19  --   1.32520274E+02  1.75527093E+01 -1.10000295E-01  8.08224692E+00
  38   38   10     K    19  --   1.32520274E+02  1.75527093E+01 -1.10000295E-01  8.08224692E+00
  39   39   10     K    19  --   1.32520274E+02  1.75527093E+01 -1.10000295E-01  8.08224692E+00
  40   40   10     K    19  --   1.32520274E+02  1.75527093E+01 -1.10000295E-01  8.08224692E+00
  41   41   11     Ca   20  --   7.82896252E+01  1.89987767E+01  1.57125321E-01  8.27404947E+00
  42   42   11     Ca   20  --   7.82896252E+01  1.89987767E+01  1.57125321E-01  8.27404947E+00
  43   43   11     Ca   20  --   7.82896252E+01  1.89987767E+01  1.57125321E-01  8.27404947E+00
  44   44   11     Ca   20  --   7.82896252E+01  1.89987767E+01  1.57125321E-01  8.27404947E+00
  45   45   12     Ge   32  --   3.69063123E+01  2.77100482E+01  1.88453136E-01  1.12041623E+01
  46   46   12     Ge   32  --   3.69063123E+01  2.77100482E+01  1.88453136E-01  1.12041623E+01
  47   47   12     Ge   32  --   3.69063123E+01  2.77100482E+01  1.88453136E-01  1.12041623E+01
  48   48   12     Ge   32  --   3.69063123E+01  2.77100482E+01  1.88453136E-01  1.12041623E+01
  49   49   13     Ge   32  --   3.68024353E+01  8.42629035E+01  5.80965762E+00  1.12091984E+01
  50   50   13     Ge   32  --   3.68024353E+01  8.42629035E+01  5.80965762E+00  1.12091984E+01
------------------------------------------------------------------------------------------------
  Sum                            4.56335013E+03  7.76544655E+02 -2.30187425E-10  4.11999994E+02
```

critic2 took 6.9 s, reading the grids included, with 16 threads (AMD EPYC).

The basins hold 412.000 of the cell's 412 valence electrons, and fill 676.22 of its 676.22 Å³. An atom's charge is the valence count that the calculation gives it, less the electrons N in its basin. Its radius is that of a sphere of the basin's volume.

| Site | Atoms | Fractional position | Valence | N | Charge (e) | Volume (Å³) | Radius (Å) |
| --- | --- | --- | --- | --- | --- | --- | --- |
| K | 4 | 0.326 0.334 0.047 | 9 | 8.082 | +0.918 | 19.64 | 1.67 |
| Ca | 4 | 0.627 0.630 0.667 | 10 | 8.274 | +1.726 | 11.60 | 1.40 |
| Ge1 | 4 | 0.212 0.955 0.686 | 14 | 11.204 | +2.796 | 5.47 | 1.09 |
| Ge2 | 2 | 0.000 0.500 0.500 | 14 | 11.209 | +2.791 | 5.45 | 1.09 |
| F1 | 4 | 0.117 0.507 0.922 | 7 | 7.756 | -0.756 | 15.05 | 1.53 |
| F2 | 4 | 0.590 0.871 0.304 | 7 | 7.762 | -0.762 | 14.16 | 1.50 |
| F3 | 4 | 0.647 0.581 0.291 | 7 | 7.748 | -0.748 | 14.82 | 1.52 |
| F4 | 4 | 0.843 0.935 0.900 | 7 | 7.754 | -0.754 | 14.74 | 1.52 |
| F5 | 4 | 0.706 0.918 0.058 | 7 | 7.764 | -0.764 | 13.33 | 1.47 |
| F6 | 4 | 0.968 0.222 0.319 | 7 | 7.761 | -0.761 | 14.37 | 1.51 |
| F7 | 4 | 0.827 0.669 0.515 | 7 | 7.759 | -0.759 | 15.24 | 1.54 |
| F8 | 4 | 0.494 0.132 0.367 | 7 | 7.772 | -0.772 | 13.95 | 1.49 |
| F9 | 4 | 0.911 0.534 0.771 | 7 | 7.758 | -0.758 | 13.95 | 1.49 |

For an error bar the charges were found again in r²SCAN with lighter settings: 500 eV, a 2×1×1 mesh, a grid of 60×108×192 points and no rVV10.

```
* Integrated atomic properties
# Integrable properties 1 to 4
# Id   cp   ncp   Name  Z   mult     Volume            Pop             Lap          electrons
  1    1    1      F    9   --   1.01511025E+02  1.00677994E+01 -5.25601952E-01  7.75592393E+00
  2    2    2      F    9   --   9.51484877E+01  9.68189196E+00 -2.63446001E-02  7.76038670E+00
  3    3    2      F    9   --   9.51484877E+01  9.68189196E+00 -2.63446001E-02  7.76038670E+00
  4    4    3      F    9   --   1.00282455E+02  9.88949808E+00 -2.06709951E-01  7.74758516E+00
  5    5    1      F    9   --   1.01511025E+02  1.00677994E+01 -5.25601951E-01  7.75592393E+00
  6    6    4      F    9   --   9.97129373E+01  9.75125527E+00  2.28851436E+00  7.75425875E+00
  7    7    5      F    9   --   8.99898171E+01  9.76292012E+00  5.85287987E-01  7.76471522E+00
  8    8    5      F    9   --   8.99898171E+01  9.76292012E+00  5.85287987E-01  7.76471522E+00
  9    9    6      F    9   --   9.66385857E+01  9.86690822E+00 -8.68505850E-02  7.75955978E+00
  10   10   3      F    9   --   1.00282455E+02  9.88949808E+00 -2.06709951E-01  7.74758516E+00
  11   11   6      F    9   --   9.66385857E+01  9.86690822E+00 -8.68505850E-02  7.75955978E+00
  12   12   7      F    9   --   1.02643139E+02  9.73600465E+00 -4.80594395E+00  7.75711003E+00
  13   13   1      F    9   --   1.01511025E+02  1.00677994E+01 -5.25601952E-01  7.75592393E+00
  14   14   8      F    9   --   9.41962965E+01  9.65333368E+00 -2.64992671E-01  7.77317126E+00
  15   15   6      F    9   --   9.66385857E+01  9.86690822E+00 -8.68505850E-02  7.75955978E+00
  16   16   8      F    9   --   9.41962965E+01  9.65333368E+00 -2.64992671E-01  7.77317126E+00
  17   17   8      F    9   --   9.41962965E+01  9.65333368E+00 -2.64992671E-01  7.77317126E+00
  18   18   1      F    9   --   1.01511025E+02  1.00677994E+01 -5.25601951E-01  7.75592393E+00
  19   19   8      F    9   --   9.41962965E+01  9.65333368E+00 -2.64992671E-01  7.77317126E+00
  20   20   6      F    9   --   9.66385857E+01  9.86690822E+00 -8.68505850E-02  7.75955978E+00
  21   21   9      F    9   --   9.44525704E+01  9.71904016E+00 -2.92744216E-01  7.75963678E+00
  22   22   2      F    9   --   9.51484877E+01  9.68189196E+00 -2.63446001E-02  7.76038670E+00
  23   23   9      F    9   --   9.44525704E+01  9.71904016E+00 -2.92744216E-01  7.75963678E+00
  24   24   3      F    9   --   1.00282455E+02  9.88949808E+00 -2.06709951E-01  7.74758516E+00
  25   25   3      F    9   --   1.00282455E+02  9.88949808E+00 -2.06709951E-01  7.74758516E+00
  26   26   9      F    9   --   9.44525704E+01  9.71904016E+00 -2.92744211E-01  7.75963678E+00
  27   27   2      F    9   --   9.51484877E+01  9.68189196E+00 -2.63446001E-02  7.76038670E+00
  28   28   9      F    9   --   9.44525704E+01  9.71904016E+00 -2.92744211E-01  7.75963678E+00
  29   29   4      F    9   --   9.97129373E+01  9.75125527E+00  2.28851437E+00  7.75425875E+00
  30   30   4      F    9   --   9.97129373E+01  9.75125527E+00  2.28851436E+00  7.75425875E+00
  31   31   7      F    9   --   1.02643139E+02  9.73600465E+00 -4.80594395E+00  7.75711003E+00
  32   32   5      F    9   --   8.99898171E+01  9.76292012E+00  5.85287987E-01  7.76471522E+00
  33   33   7      F    9   --   1.02643139E+02  9.73600465E+00 -4.80594394E+00  7.75711003E+00
  34   34   5      F    9   --   8.99898171E+01  9.76292012E+00  5.85287987E-01  7.76471522E+00
  35   35   4      F    9   --   9.97129373E+01  9.75125527E+00  2.28851437E+00  7.75425875E+00
  36   36   7      F    9   --   1.02643139E+02  9.73600465E+00 -4.80594394E+00  7.75711003E+00
  37   37   10     K    19  --   1.32381638E+02  1.80576261E+01  6.50755606E-01  8.08244183E+00
  38   38   10     K    19  --   1.32381638E+02  1.80576261E+01  6.50755606E-01  8.08244183E+00
  39   39   10     K    19  --   1.32381638E+02  1.80576261E+01  6.50755606E-01  8.08244183E+00
  40   40   10     K    19  --   1.32381638E+02  1.80576261E+01  6.50755606E-01  8.08244183E+00
  41   41   11     Ca   20  --   7.85920456E+01  1.89071525E+01  2.05363177E-01  8.27444965E+00
  42   42   11     Ca   20  --   7.85920456E+01  1.89071525E+01  2.05363177E-01  8.27444965E+00
  43   43   11     Ca   20  --   7.85920456E+01  1.89071525E+01  2.05363177E-01  8.27444965E+00
  44   44   11     Ca   20  --   7.85920456E+01  1.89071525E+01  2.05363177E-01  8.27444965E+00
  45   45   12     Ge   32  --   3.68933395E+01  2.81385626E+01  4.93896479E-01  1.12055165E+01
  46   46   12     Ge   32  --   3.68933395E+01  2.81385626E+01  4.93896479E-01  1.12055165E+01
  47   47   12     Ge   32  --   3.68933395E+01  2.81385626E+01  4.93896479E-01  1.12055165E+01
  48   48   12     Ge   32  --   3.68933395E+01  2.81385626E+01  4.93896479E-01  1.12055165E+01
  49   49   13     Ge   32  --   3.67903934E+01  1.40960965E+02  3.97074061E+00  1.12104775E+01
  50   50   13     Ge   32  --   3.67903934E+01  1.40960965E+02  3.97074060E+00  1.12104775E+01
------------------------------------------------------------------------------------------------
  Sum                            4.56335013E+03  8.94849901E+02 -4.90030683E-10  4.11999977E+02
```

critic2 took 3.0 s, reading the grids included, with 16 threads (Intel(R) Xeon(R) Processor @ 2.80GHz).

Then they were found with those settings in the hybrid HSE06.

```
       N       E                     dE             d eps       ncg     rms          rms(c)
DAV:   1    -0.348268808584E+03   -0.34827E+03   -0.41557E+00  1480   0.294E+01    0.554E+00
DAV:   2    -0.348377195733E+03   -0.10839E+00   -0.92909E-01  1488   0.427E+00    0.312E+00
DAV:   3    -0.348381161778E+03   -0.39660E-02   -0.38444E-02  1584   0.100E+00    0.226E+00
DAV:   4    -0.348379342000E+03    0.18198E-02   -0.19062E-03   560   0.401E-01    0.170E+00
DAV:   5    -0.348378366856E+03    0.97514E-03   -0.13319E-03   560   0.232E-01    0.127E+00
DAV:   6    -0.348377879238E+03    0.48762E-03   -0.87885E-04   528   0.205E-01    0.955E-01
DAV:   7    -0.348377626774E+03    0.25246E-03   -0.66660E-04   504   0.178E-01    0.711E-01
DAV:   8    -0.348377519818E+03    0.10696E-03   -0.57728E-04   488   0.164E-01    0.531E-01
DAV:   9    -0.348377479437E+03    0.40381E-04   -0.45869E-04   480   0.147E-01    0.393E-01
DAV:  10    -0.348377473351E+03    0.60865E-05   -0.35793E-04   480   0.132E-01    0.295E-01
DAV:  11    -0.348377482049E+03   -0.86985E-05   -0.28650E-04   480   0.118E-01    0.217E-01
DAV:  12    -0.348377496036E+03   -0.13987E-04   -0.22327E-04   480   0.104E-01    0.163E-01
DAV:  13    -0.348377510040E+03   -0.14004E-04   -0.17131E-04   480   0.929E-02    0.120E-01
DAV:  14    -0.348377522220E+03   -0.12180E-04   -0.12990E-04   480   0.799E-02
   1 F= -.34837752E+03 E0= -.34837752E+03  d E =-.113808E-37
```

```
* Integrated atomic properties
# Integrable properties 1 to 4
# Id   cp   ncp   Name  Z   mult     Volume            Pop             Lap          electrons
  1    1    1      F    9   --   1.01456753E+02  1.00727825E+01 -4.31562936E-01  7.76053284E+00
  2    2    2      F    9   --   9.52033010E+01  9.68759255E+00 -3.49058231E-02  7.76611954E+00
  3    3    2      F    9   --   9.52033652E+01  9.68759454E+00 -3.49136364E-02  7.76612267E+00
  4    4    3      F    9   --   1.00411468E+02  9.89522531E+00 -2.00635001E-01  7.75375537E+00
  5    5    1      F    9   --   1.01456758E+02  1.00727826E+01 -4.31562708E-01  7.76053288E+00
  6    6    4      F    9   --   9.99059321E+01  9.75706427E+00  2.31172253E+00  7.76022452E+00
  7    7    5      F    9   --   9.00382335E+01  9.76800412E+00  6.23032461E-01  7.76995897E+00
  8    8    5      F    9   --   9.00382289E+01  9.76800397E+00  6.23020686E-01  7.76995872E+00
  9    9    6      F    9   --   9.67327016E+01  9.87225101E+00 -7.77607521E-02  7.76512325E+00
  10   10   3      F    9   --   1.00411387E+02  9.89522279E+00 -2.00645889E-01  7.75375147E+00
  11   11   6      F    9   --   9.67327823E+01  9.87225324E+00 -7.77450589E-02  7.76512692E+00
  12   12   7      F    9   --   1.02752168E+02  9.74142595E+00 -5.02184543E+00  7.76243425E+00
  13   13   1      F    9   --   1.01456833E+02  1.00727847E+01 -4.31516120E-01  7.76053625E+00
  14   14   8      F    9   --   9.42509205E+01  9.65921218E+00 -2.54562588E-01  7.77875915E+00
  15   15   6      F    9   --   9.67326998E+01  9.87225095E+00 -7.77608552E-02  7.76512320E+00
  16   16   8      F    9   --   9.42509198E+01  9.65921219E+00 -2.54562645E-01  7.77875914E+00
  17   17   8      F    9   --   9.42510016E+01  9.65921458E+00 -2.54563847E-01  7.77876284E+00
  18   18   1      F    9   --   1.01456840E+02  1.00727850E+01 -4.31510106E-01  7.76053668E+00
  19   19   8      F    9   --   9.42509915E+01  9.65921421E+00 -2.54563514E-01  7.77876230E+00
  20   20   6      F    9   --   9.67327727E+01  9.87225294E+00 -7.77476394E-02  7.76512640E+00
  21   21   9      F    9   --   9.44487442E+01  9.72402442E+00 -3.66963145E-01  7.76486998E+00
  22   22   2      F    9   --   9.52032963E+01  9.68759249E+00 -3.49056476E-02  7.76611945E+00
  23   23   9      F    9   --   9.44487469E+01  9.72402444E+00 -3.66967250E-01  7.76487004E+00
  24   24   3      F    9   --   1.00411389E+02  9.89522286E+00 -2.00646315E-01  7.75375159E+00
  25   25   3      F    9   --   1.00411457E+02  9.89522494E+00 -2.00636837E-01  7.75375482E+00
  26   26   9      F    9   --   9.44488183E+01  9.72402642E+00 -3.66972626E-01  7.76487325E+00
  27   27   2      F    9   --   9.52033749E+01  9.68759484E+00 -3.49144986E-02  7.76612317E+00
  28   28   9      F    9   --   9.44488315E+01  9.72402679E+00 -3.66969174E-01  7.76487384E+00
  29   29   4      F    9   --   9.99059245E+01  9.75706403E+00  2.31173567E+00  7.76022420E+00
  30   30   4      F    9   --   9.99059269E+01  9.75706408E+00  2.31173083E+00  7.76022419E+00
  31   31   7      F    9   --   1.02752166E+02  9.74142594E+00 -5.02184599E+00  7.76243426E+00
  32   32   5      F    9   --   9.00382281E+01  9.76800392E+00  6.23029395E-01  7.76995871E+00
  33   33   7      F    9   --   1.02752174E+02  9.74142613E+00 -5.02189170E+00  7.76243464E+00
  34   34   5      F    9   --   9.00382356E+01  9.76800407E+00  6.23030988E-01  7.76995901E+00
  35   35   4      F    9   --   9.99059329E+01  9.75706429E+00  2.31172682E+00  7.76022451E+00
  36   36   7      F    9   --   1.02752171E+02  9.74142615E+00 -5.02188873E+00  7.76243460E+00
  37   37   10     K    19  --   1.32517113E+02  1.80534977E+01  5.17790399E-01  8.07801431E+00
  38   38   10     K    19  --   1.32517117E+02  1.80534970E+01  5.17789111E-01  8.07801435E+00
  39   39   10     K    19  --   1.32517115E+02  1.80534967E+01  5.17789621E-01  8.07801431E+00
  40   40   10     K    19  --   1.32517133E+02  1.80534980E+01  5.17782507E-01  8.07801435E+00
  41   41   11     Ca   20  --   7.83383674E+01  1.88904808E+01  1.88396172E-01  8.25801509E+00
  42   42   11     Ca   20  --   7.83383712E+01  1.88904815E+01  1.88396563E-01  8.25801509E+00
  43   43   11     Ca   20  --   7.83383680E+01  1.88904807E+01  1.88396139E-01  8.25801510E+00
  44   44   11     Ca   20  --   7.83383698E+01  1.88904813E+01  1.88396049E-01  8.25801509E+00
  45   45   12     Ge   32  --   3.65513060E+01  2.81197765E+01  4.62188569E-01  1.11863763E+01
  46   46   12     Ge   32  --   3.65517621E+01  2.81198413E+01  4.62232933E-01  1.11863958E+01
  47   47   12     Ge   32  --   3.65517702E+01  2.81198424E+01  4.62234103E-01  1.11863961E+01
  48   48   12     Ge   32  --   3.65512331E+01  2.81197674E+01  4.62181579E-01  1.11863729E+01
  49   49   13     Ge   32  --   3.64603343E+01  1.40939247E+02  4.57012945E+00  1.11915912E+01
  50   50   13     Ge   32  --   3.64602978E+01  1.40939242E+02  4.57023390E+00  1.11915895E+01
------------------------------------------------------------------------------------------------
  Sum                            4.56335013E+03  8.94843975E+02 -3.89531074E-10  4.11999977E+02
```

The error bar is the root of the sum of the squares of the two changes in each element's mean. It covers the settings and the choice between these two functionals, and not the choice of how to divide space.

| Element | First run (e) | Lighter settings (e) | HSE06 (e) | ± |
| --- | --- | --- | --- | --- |
| K | +0.918 | +0.918 | +0.922 | 0.004 |
| Ca | +1.726 | +1.726 | +1.742 | 0.016 |
| Ge | +2.794 | +2.793 | +2.812 | 0.019 |
| F | -0.759 | -0.759 | -0.765 | 0.005 |

Hirshfeld's rule divides space otherwise. It shares the density at each point among the atoms in proportion to their free, neutral densities, and usually gives smaller charges. Here it was applied to the smooth valence density of the first run.

```
* Integrated atomic properties
# Integrable properties 1 to 4
# Id   cp   ncp   Name  Z   mult     Volume            Pop             Lap          electrons
  1    1    1      F    9   --   6.76002059E+01  9.18618254E+00 -2.07159283E+00  7.22496186E+00
  2    2    2      F    9   --   6.32515980E+01  9.14893924E+00 -2.21590241E+00  7.20780516E+00
  3    3    2      F    9   --   6.32515980E+01  9.14893924E+00 -2.21590241E+00  7.20780516E+00
  4    4    3      F    9   --   6.55440517E+01  9.14240782E+00 -2.19787175E+00  7.18831530E+00
  5    5    1      F    9   --   6.76002059E+01  9.18618254E+00 -2.07159283E+00  7.22496186E+00
  6    6    4      F    9   --   6.47034641E+01  9.17407699E+00 -2.18858040E+00  7.18938926E+00
  7    7    5      F    9   --   6.03539302E+01  9.27251057E+00 -2.26568392E+00  7.19144633E+00
  8    8    5      F    9   --   6.03539302E+01  9.27251057E+00 -2.26568392E+00  7.19144633E+00
  9    9    6      F    9   --   6.16116699E+01  9.16633296E+00 -2.32136557E+00  7.18253335E+00
  10   10   3      F    9   --   6.55440517E+01  9.14240782E+00 -2.19787175E+00  7.18831530E+00
  11   11   6      F    9   --   6.16116699E+01  9.16633296E+00 -2.32136557E+00  7.18253335E+00
  12   12   7      F    9   --   6.66945728E+01  9.11008437E+00 -2.18378214E+00  7.19013656E+00
  13   13   1      F    9   --   6.76002059E+01  9.18618254E+00 -2.07159283E+00  7.22496186E+00
  14   14   8      F    9   --   6.20006743E+01  9.19813298E+00 -2.31973599E+00  7.19650938E+00
  15   15   6      F    9   --   6.16116699E+01  9.16633296E+00 -2.32136557E+00  7.18253335E+00
  16   16   8      F    9   --   6.20006743E+01  9.19813298E+00 -2.31973599E+00  7.19650938E+00
  17   17   8      F    9   --   6.20006743E+01  9.19813298E+00 -2.31973599E+00  7.19650938E+00
  18   18   1      F    9   --   6.76002059E+01  9.18618254E+00 -2.07159283E+00  7.22496186E+00
  19   19   8      F    9   --   6.20006743E+01  9.19813298E+00 -2.31973599E+00  7.19650938E+00
  20   20   6      F    9   --   6.16116699E+01  9.16633296E+00 -2.32136557E+00  7.18253335E+00
  21   21   9      F    9   --   6.13014201E+01  9.18300894E+00 -2.27769222E+00  7.19074887E+00
  22   22   2      F    9   --   6.32515980E+01  9.14893924E+00 -2.21590241E+00  7.20780516E+00
  23   23   9      F    9   --   6.13014201E+01  9.18300894E+00 -2.27769222E+00  7.19074887E+00
  24   24   3      F    9   --   6.55440517E+01  9.14240782E+00 -2.19787175E+00  7.18831530E+00
  25   25   3      F    9   --   6.55440517E+01  9.14240782E+00 -2.19787175E+00  7.18831530E+00
  26   26   9      F    9   --   6.13014201E+01  9.18300894E+00 -2.27769222E+00  7.19074887E+00
  27   27   2      F    9   --   6.32515980E+01  9.14893924E+00 -2.21590241E+00  7.20780516E+00
  28   28   9      F    9   --   6.13014201E+01  9.18300894E+00 -2.27769222E+00  7.19074887E+00
  29   29   4      F    9   --   6.47034641E+01  9.17407699E+00 -2.18858040E+00  7.18938926E+00
  30   30   4      F    9   --   6.47034641E+01  9.17407699E+00 -2.18858040E+00  7.18938926E+00
  31   31   7      F    9   --   6.66945728E+01  9.11008437E+00 -2.18378214E+00  7.19013656E+00
  32   32   5      F    9   --   6.03539302E+01  9.27251057E+00 -2.26568392E+00  7.19144633E+00
  33   33   7      F    9   --   6.66945728E+01  9.11008437E+00 -2.18378214E+00  7.19013656E+00
  34   34   5      F    9   --   6.03539302E+01  9.27251057E+00 -2.26568392E+00  7.19144633E+00
  35   35   4      F    9   --   6.47034641E+01  9.17407699E+00 -2.18858040E+00  7.18938926E+00
  36   36   7      F    9   --   6.66945728E+01  9.11008437E+00 -2.18378214E+00  7.19013656E+00
  37   37   10     K    19  --   2.00020499E+02  1.81564725E+01  2.91488318E+00  8.68938259E+00
  38   38   10     K    19  --   2.00020499E+02  1.81564725E+01  2.91488318E+00  8.68938259E+00
  39   39   10     K    19  --   2.00020499E+02  1.81564725E+01  2.91488318E+00  8.68938259E+00
  40   40   10     K    19  --   2.00020499E+02  1.81564725E+01  2.91488318E+00  8.68938259E+00
  41   41   11     Ca   20  --   1.86198010E+02  2.03420023E+01  6.15449619E+00  9.62144198E+00
  42   42   11     Ca   20  --   1.86198010E+02  2.03420023E+01  6.15449619E+00  9.62144198E+00
  43   43   11     Ca   20  --   1.86198010E+02  2.03420023E+01  6.15449619E+00  9.62144198E+00
  44   44   11     Ca   20  --   1.86198010E+02  2.03420023E+01  6.15449619E+00  9.62144198E+00
  45   45   12     Ge   32  --   1.21876833E+02  2.98539252E+01  7.48411031E+00  1.32843627E+01
  46   46   12     Ge   32  --   1.21876833E+02  2.98539252E+01  7.48411031E+00  1.32843627E+01
  47   47   12     Ge   32  --   1.21876833E+02  2.98539252E+01  7.48411031E+00  1.32843627E+01
  48   48   12     Ge   32  --   1.21876833E+02  2.98539252E+01  7.48411031E+00  1.32843627E+01
  49   49   13     Ge   32  --   1.19361207E+02  8.64041746E+01  6.97743511E+00  1.32859305E+01
  50   50   13     Ge   32  --   1.19361207E+02  8.64041746E+01  6.97743511E+00  1.32859305E+01
------------------------------------------------------------------------------------------------
  Sum                            4.56335013E+03  7.76544655E+02  7.41531281E-10  4.11999994E+02
```

critic2 took 19.8 s, reading the grids included, with 16 threads (AMD EPYC).

| Element | Valence | Mean N | Hirshfeld charge (e) | Bader charge (e) |
| --- | --- | --- | --- | --- |
| K | 9 | 8.689 | +0.311 | +0.918 |
| Ca | 10 | 9.621 | +0.379 | +1.726 |
| Ge | 14 | 13.285 | +0.715 | +2.794 |
| F | 7 | 7.196 | -0.196 | -0.759 |

The nominal charges are oxidation states that were assumed with the composition, and not calculated, so they need not be this structure's. Against them the mean Bader charges are K +0.92 for +1 (92%), Ca +1.73 for +2 (86%), Ge +2.79 for +4 (70%) and F -0.76 for -1 (76%).

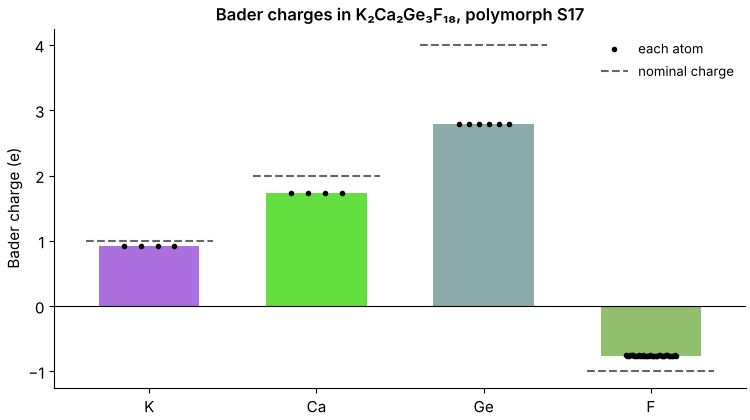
The Bader charge of each atom (dots) and each element's mean (bars), with the assumed nominal charges (dashed).

Neighbours are pairs with no third atom in the sphere that they span, and within 1.2 times either atom's nearest distance, with each distance scaled by the two covalent radii. A contact with under a fifth of the density of the densest one between the same elements is left out, as is one whose line dips twice. Along each pair's straight line the density of all electrons was interpolated, and its least value found. That lies close to the bond critical point of an unbent bond. It is low where closed shells touch, and higher where electrons are shared. Its place divides the distance into two radii.

| Pair | Distance (Å) | In the cell | Least density (e/Å³) | First radius (Å) | Second radius (Å) |
| --- | --- | --- | --- | --- | --- |
| Ge1–F9 | 1.787 | 4 | 0.891 | 0.86 | 0.93 |
| Ge1–F1 | 1.788 | 4 | 0.903 | 0.86 | 0.93 |
| Ge1–F3 | 1.792 | 4 | 0.895 | 0.86 | 0.93 |
| Ge1–F6 | 1.798 | 4 | 0.869 | 0.86 | 0.93 |
| Ge2–F4 | 1.802 | 4 | 0.870 | 0.86 | 0.94 |
| Ge2–F7 | 1.804 | 4 | 0.868 | 0.87 | 0.94 |
| Ge2–F5 | 1.809 | 4 | 0.845 | 0.87 | 0.94 |
| Ge1–F2 | 1.824 | 4 | 0.822 | 0.88 | 0.95 |
| Ge1–F8 | 1.840 | 4 | 0.787 | 0.88 | 0.96 |
| Ca–F9 | 2.304 | 4 | 0.233 | 1.18 | 1.13 |
| Ca–F6 | 2.329 | 4 | 0.220 | 1.19 | 1.14 |
| Ca–F8 | 2.331 | 4 | 0.230 | 1.19 | 1.14 |
| Ca–F5 | 2.340 | 4 | 0.211 | 1.19 | 1.15 |
| Ca–F4 | 2.341 | 4 | 0.224 | 1.19 | 1.15 |
| Ca–F2 | 2.362 | 4 | 0.216 | 1.20 | 1.16 |
| Ca–F3 | 2.380 | 4 | 0.206 | 1.21 | 1.17 |
| Ca–F7 | 2.537 | 4 | 0.137 | 1.27 | 1.27 |
| K–F2 | 2.619 | 4 | 0.121 | 1.36 | 1.26 |
| K–F4 | 2.677 | 4 | 0.105 | 1.39 | 1.28 |
| K–F1 | 2.683 | 4 | 0.101 | 1.40 | 1.29 |
| K–F1 | 2.721 | 4 | 0.095 | 1.41 | 1.31 |
| K–F5 | 2.816 | 4 | 0.078 | 1.46 | 1.35 |
| K–F8 | 2.922 | 4 | 0.060 | 1.52 | 1.40 |
| K–F7 | 2.938 | 4 | 0.058 | 1.53 | 1.41 |
| K–F1 | 3.029 | 4 | 0.049 | 1.54 | 1.48 |
| K–F7 | 3.063 | 4 | 0.039 | 1.59 | 1.47 |
| K–F8 | 3.107 | 4 | 0.040 | 1.58 | 1.52 |
| K–K | 3.701 | 2 | 0.013 | 1.85 | 1.85 |

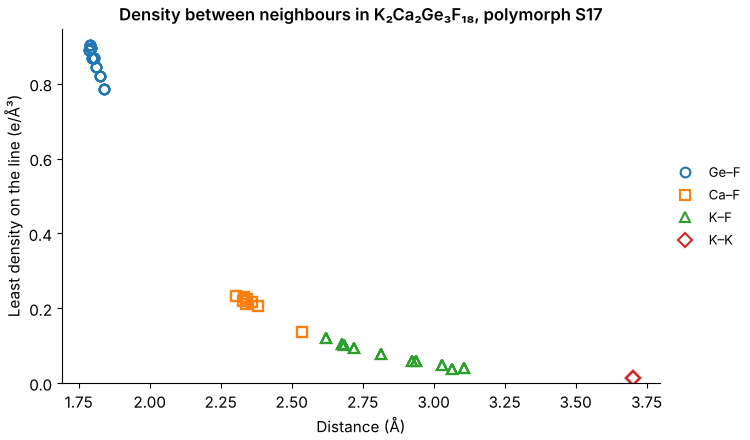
The least electron density on the straight line between each pair of neighbours, against their distance.

This is the density in e/Å³ along the densest contact of each pair of elements, against the share of the way from the first atom to the second.

| Share | Ge–F, 1.79 Å | Ca–F, 2.30 Å | K–F, 2.62 Å | K–K, 3.70 Å |
| --- | --- | --- | --- | --- |
| 0.15 | 60.8 | 7.58 | 5.1 | 3.3 |
| 0.20 | 28.2 | 5.22 | 3.59 | 1.59 |
| 0.25 | 11.5 | 3.48 | 2.29 | 0.638 |
| 0.30 | 4.74 | 1.99 | 1.26 | 0.24 |
| 0.35 | 2.17 | 1.05 | 0.654 | 0.0904 |
| 0.40 | 1.24 | 0.549 | 0.334 | 0.036 |
| 0.45 | 0.936 | 0.314 | 0.183 | 0.0175 |
| 0.50 | 0.921 | 0.235 | 0.126 | 0.0131 |
| 0.55 | 1.09 | 0.261 | 0.132 | 0.0175 |
| 0.60 | 1.45 | 0.384 | 0.201 | 0.036 |
| 0.65 | 2.06 | 0.657 | 0.363 | 0.0904 |
| 0.70 | 3.07 | 1.21 | 0.72 | 0.24 |
| 0.75 | 4.67 | 2.27 | 1.5 | 0.638 |
| 0.80 | 7.03 | 4.27 | 3.12 | 1.59 |
| 0.85 | 10.1 | 7.65 | 6.35 | 3.3 |

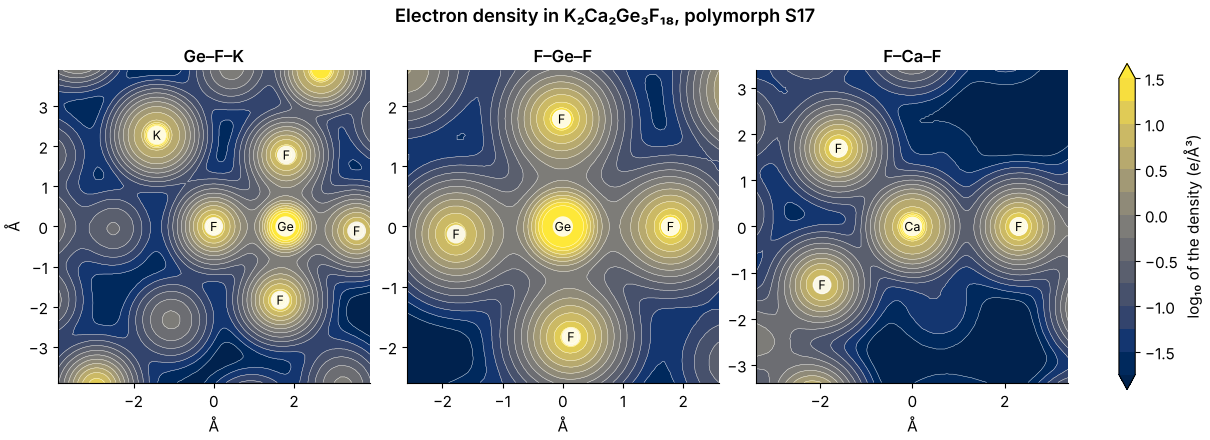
The density of all electrons in planes through Ge–F–K, F–Ge–F and F–Ca–F, with contours a quarter of a decade apart. Atoms within 0.35 Å of a plane are labelled.

The electron localisation function, ELF, is near 1 where electrons pair, 0.5 in a uniform gas, and near 0 between closed shells. It was found from the smooth valence orbitals on a grid of 30×56×96 points, so it is only qualitative near a nucleus, and means nothing inside the cores. These are its values along the same lines.

| Share | Ge–F | Ca–F | K–F | K–K |
| --- | --- | --- | --- | --- |
| 0.25 | 0.04 | 0.87 | 0.87 | 0.82 |
| 0.30 | 0.09 | 0.85 | 0.85 | 0.67 |
| 0.35 | 0.15 | 0.76 | 0.78 | 0.34 |
| 0.40 | 0.19 | 0.45 | 0.49 | 0.06 |
| 0.45 | 0.24 | 0.13 | 0.13 | 0.01 |
| 0.50 | 0.37 | 0.05 | 0.03 | 0.00 |
| 0.55 | 0.56 | 0.10 | 0.04 | 0.01 |
| 0.60 | 0.71 | 0.35 | 0.22 | 0.06 |
| 0.65 | 0.79 | 0.65 | 0.56 | 0.34 |
| 0.70 | 0.80 | 0.79 | 0.77 | 0.67 |
| 0.75 | 0.77 | 0.83 | 0.84 | 0.82 |

| Pair | Mean ELF where the density is least |
| --- | --- |
| Ge–F | 0.30 |
| Ca–F | 0.05 |
| K–F | 0.02 |
| K–K | 0.00 |

Its maxima above 0.6 that lie over 0.45 Å from every nucleus mark bonding pairs, lone pairs, or the closed outer shell of an anion or a cation. One this close to a heavy atom can lie inside its core. In a void with almost no density the function is unreliable. Those over 0.5 Å beyond the nearest atom's covalent radius aren't listed. This is the highest beside each site.

| Nearest site | ELF | Fractional position | Distance (Å) | Next nearest | Its distance (Å) |
| --- | --- | --- | --- | --- | --- |
| K | 0.88 | 0.433 0.786 0.448 | 0.70 | F2 | 2.44 |
| Ca | 0.87 | 0.700 0.143 0.865 | 0.60 | F7 | 1.96 |
| F3 | 0.86 | 0.700 0.125 0.188 | 0.57 | Ge1 | 2.13 |
| F4 | 0.86 | 0.900 0.893 0.885 | 0.53 | Ge2 | 2.06 |
| F7 | 0.86 | 0.900 0.714 0.510 | 0.54 | Ge2 | 2.05 |
| F2 | 0.86 | 0.633 0.321 0.177 | 0.58 | Ge1 | 2.15 |
| F8 | 0.86 | 0.400 0.107 0.354 | 0.54 | Ge1 | 2.07 |
| F6 | 0.86 | 0.900 0.768 0.188 | 0.56 | Ge1 | 2.08 |
| F1 | 0.86 | 0.133 0.464 0.948 | 0.57 | Ge1 | 2.09 |
| F9 | 0.85 | 0.867 0.554 0.802 | 0.56 | Ge1 | 1.94 |
| F5 | 0.85 | 0.633 0.464 0.438 | 0.56 | Ge2 | 2.02 |

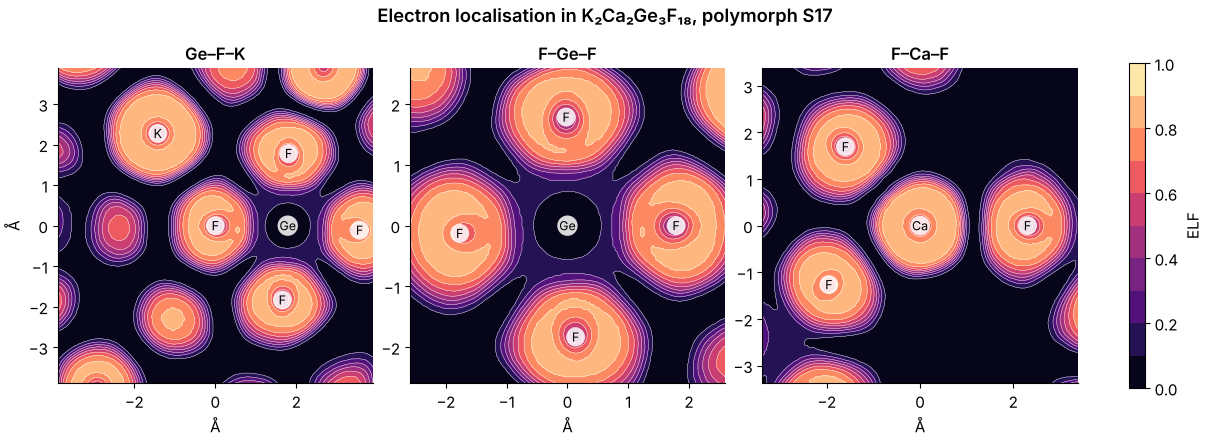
The electron localisation function of the valence electrons in planes through Ge–F–K, F–Ge–F and F–Ca–F. Atoms within 0.35 Å of a plane are labelled, and values inside their cores mean nothing. Any specks or ragged edges where the density is low are numerical noise.

VASP averages an electron's electrostatic energy in the smooth density over a small sphere round each nucleus. Between atoms of one element, a lower energy tends to bind the core electrons more tightly. It isn't a core level, which also feels exchange and correlation, and the true shape of the atom's own shells inside its sphere. So calculated core levels can split by more or less. These are VASP's values in eV, with the atoms in order of atomic number.

```
 average (electrostatic) potential at core
       1-120.2561       2-120.3570       3-120.3570       4-120.2397       5-120.2561
       6-120.7492       7-120.5812       8-120.5812       9-120.4520      10-120.2397
      11-120.4520      12-120.5277      13-120.2561      14-120.5243      15-120.4520
      16-120.5243      17-120.5243      18-120.2561      19-120.5243      20-120.4520
      21-120.3827      22-120.3570      23-120.3827      24-120.2397      25-120.2397
      26-120.3827      27-120.3570      28-120.3827      29-120.7492      30-120.7492
      31-120.5277      32-120.5812      33-120.5277      34-120.5812      35-120.7492
      36-120.5277      37 -83.0146      38 -83.0146      39 -83.0146      40 -83.0146
      41-100.6981      42-100.6981      43-100.6981      44-100.6981      45 -38.3077
      46 -38.3077      47 -38.3077      48 -38.3077      49 -38.5789      50 -38.5789
```

| Site | Energy at the core (eV) | Below the element's mean (eV) | Madelung potential of the Bader charges (V) | Of the nominal charges (V) |
| --- | --- | --- | --- | --- |
| K | -83.015 | 0.00 | -9.03 | -10.63 |
| Ca | -100.698 | 0.00 | -16.16 | -19.35 |
| Ge1 | -38.308 | -0.09 | -28.65 | -39.79 |
| Ge2 | -38.579 | +0.18 | -28.11 | -39.20 |
| F1 | -120.256 | -0.20 | +9.45 | +12.84 |
| F2 | -120.357 | -0.10 | +10.08 | +13.63 |
| F3 | -120.240 | -0.21 | +9.65 | +13.42 |
| F4 | -120.749 | +0.30 | +10.40 | +14.18 |
| F5 | -120.581 | +0.13 | +10.63 | +14.37 |
| F6 | -120.452 | 0.00 | +10.26 | +14.04 |
| F7 | -120.528 | +0.08 | +10.01 | +13.60 |
| F8 | -120.524 | +0.07 | +10.40 | +13.86 |
| F9 | -120.383 | -0.07 | +10.17 | +13.97 |

The Madelung potentials are Ewald sums over point charges at the other nuclei. A higher one binds electrons more tightly, but it leaves out the atom's own charge and the shapes of its neighbours, so it need not follow small shifts. Their energy, E = ½ Σ qV, is -8.99 eV per atom with the Bader charges and -16.43 with the nominal ones.

## Thermal expansion and heat capacity of polymorph S17

The phonons here are calculated in the learned interatomic potential that was used for the structure search.

A harmonic crystal doesn't expand. A real one does because its frequencies change with strain, so that straining it can lower the phonons' free energy at the cost of some elastic energy. Two routes are taken. The first expands to first order about the static structure, which gives every direction. The second finds the least of the free energy over several volumes, which also gives the bulk modulus against temperature, but it keeps the static shape of the cell at each volume. Neither includes the change of frequency that the phonons' own amplitudes bring.

### Polymorph S17

The structure (P2_1/c, 50 atoms) was taken from DFT and relaxed again in the learned potential, since phonons need a structure at rest in the forces that are used. Its volume went from 13.524 to 13.690 Å³ per atom, a change of 1.2%, and the furthest that an atom moved within the cell was 0.086 Å. The conventional cell is then a = 4.852, b = 15.328 and c = 9.221 Å, with α = 90.0°, β = 93.4° and γ = 90.0°.

The force constants come from moving each of the 50 atoms of the primitive cell by ±0.02 Å along three axes, in a supercell of 3250 atoms whose shortest repeat is 38.0 Å. On a mesh of 12×6×4 wave vectors, which avoids Γ, the frequencies reach 21.02 THz and average 9.23 THz. The lowest is 0.18 THz, so none is imaginary.

The mesh's modes are spread as follows, per atom of the crystal. Each mode is divided among the elements by their shares of its kinetic energy.

| Frequency (THz) | All | F | K | Ca | Ge |
| --- | --- | --- | --- | --- | --- |
| 0.00 to 0.70 | 0.0049 | 0.0024 | 0.0007 | 0.0005 | 0.0013 |
| 0.70 to 1.40 | 0.0756 | 0.0418 | 0.0138 | 0.0051 | 0.0149 |
| 1.40 to 2.10 | 0.1406 | 0.0680 | 0.0382 | 0.0057 | 0.0287 |
| 2.10 to 2.80 | 0.1515 | 0.0831 | 0.0317 | 0.0062 | 0.0305 |
| 2.80 to 3.50 | 0.2129 | 0.1301 | 0.0424 | 0.0100 | 0.0305 |
| 3.50 to 4.21 | 0.1785 | 0.1152 | 0.0344 | 0.0069 | 0.0220 |
| 4.21 to 4.91 | 0.1511 | 0.0806 | 0.0515 | 0.0050 | 0.0140 |
| 4.91 to 5.61 | 0.0450 | 0.0229 | 0.0179 | 0.0020 | 0.0022 |
| 5.61 to 6.31 | 0.1104 | 0.0559 | 0.0019 | 0.0507 | 0.0020 |
| 6.31 to 7.01 | 0.2338 | 0.1604 | 0.0028 | 0.0665 | 0.0041 |
| 7.01 to 7.71 | 0.1675 | 0.1242 | 0.0018 | 0.0386 | 0.0030 |
| 7.71 to 8.41 | 0.0840 | 0.0607 | 0.0009 | 0.0190 | 0.0035 |
| 8.41 to 9.11 | 0.0043 | 0.0032 | 0.0000 | 0.0007 | 0.0004 |
| 9.11 to 9.81 | 0.1424 | 0.1265 | 0.0002 | 0.0015 | 0.0141 |
| 9.81 to 10.51 | 0.1625 | 0.1419 | 0.0003 | 0.0032 | 0.0172 |
| 10.51 to 11.21 | 0.1621 | 0.1255 | 0.0004 | 0.0044 | 0.0318 |
| 11.21 to 11.91 | 0.1589 | 0.1227 | 0.0004 | 0.0076 | 0.0281 |
| 11.91 to 12.62 | 0.0939 | 0.0748 | 0.0004 | 0.0043 | 0.0144 |
| 12.62 to 13.32 | 0.0003 | 0.0002 | 0.0000 | 0.0000 | 0.0000 |
| 14.02 to 14.72 | 0.0733 | 0.0722 | 0.0000 | 0.0002 | 0.0009 |
| 14.72 to 15.42 | 0.1307 | 0.1280 | 0.0001 | 0.0006 | 0.0021 |
| 15.42 to 16.12 | 0.0360 | 0.0351 | 0.0000 | 0.0002 | 0.0007 |
| 17.52 to 18.22 | 0.0835 | 0.0655 | 0.0000 | 0.0001 | 0.0179 |
| 18.22 to 18.92 | 0.1210 | 0.0921 | 0.0000 | 0.0002 | 0.0286 |
| 18.92 to 19.62 | 0.1179 | 0.0999 | 0.0000 | 0.0003 | 0.0176 |
| 19.62 to 20.32 | 0.1133 | 0.0943 | 0.0001 | 0.0004 | 0.0186 |
| 20.32 to 21.03 | 0.0443 | 0.0329 | 0.0000 | 0.0002 | 0.0112 |

#### Heat capacity and entropy

With x = hν/kT, a mode adds k·x²eˣ/(eˣ − 1)² to the heat capacity, k[x/(eˣ − 1) − ln(1 − e⁻ˣ)] to the entropy, and hν/2 + kT ln(1 − e⁻ˣ) to the free energy. These are averaged over the mesh, and given per atom. The mean square frequency is 118.09 THz², which corresponds to a Debye temperature of (h/k)·√(5⟨ν²⟩/3) = 673 K.

| T (K) | Free energy (meV) | Energy (meV) | Entropy (k) | Cv (k) | Cv (J/(g K)) |
| --- | --- | --- | --- | --- | --- |
| 0 | 57.27 | 57.27 | 0.0000 | 0.0000 | 0.0000 |
| 30 | 57.19 | 57.47 | 0.1105 | 0.2438 | 0.0706 |
| 40 | 57.06 | 57.75 | 0.2007 | 0.3910 | 0.1132 |
| 50 | 56.84 | 58.15 | 0.3036 | 0.5362 | 0.1552 |
| 75 | 55.89 | 59.67 | 0.5862 | 0.8744 | 0.2531 |
| 100 | 54.31 | 61.89 | 0.8798 | 1.1745 | 0.3399 |
| 125 | 52.10 | 64.71 | 1.1707 | 1.4357 | 0.4155 |
| 150 | 49.27 | 68.05 | 1.4527 | 1.6596 | 0.4803 |
| 200 | 41.85 | 75.99 | 1.9809 | 2.0093 | 0.5815 |
| 250 | 32.27 | 85.21 | 2.4574 | 2.2553 | 0.6527 |
| 300 | 20.75 | 95.32 | 2.8847 | 2.4281 | 0.7027 |
| 350 | 7.48 | 106.06 | 3.2688 | 2.5510 | 0.7383 |
| 400 | −7.37 | 117.26 | 3.6155 | 2.6401 | 0.7641 |
| 450 | −23.63 | 128.78 | 3.9305 | 2.7062 | 0.7832 |
| 500 | −41.20 | 140.56 | 4.2183 | 2.7563 | 0.7977 |
| 600 | −79.80 | 164.63 | 4.7275 | 2.8252 | 0.8177 |
| 700 | −122.47 | 189.18 | 5.1665 | 2.8690 | 0.8303 |
| 800 | −168.69 | 214.03 | 5.5516 | 2.8984 | 0.8388 |
| 900 | −218.03 | 239.10 | 5.8943 | 2.9190 | 0.8448 |
| 1000 | −270.18 | 264.32 | 6.2026 | 2.9339 | 0.8491 |

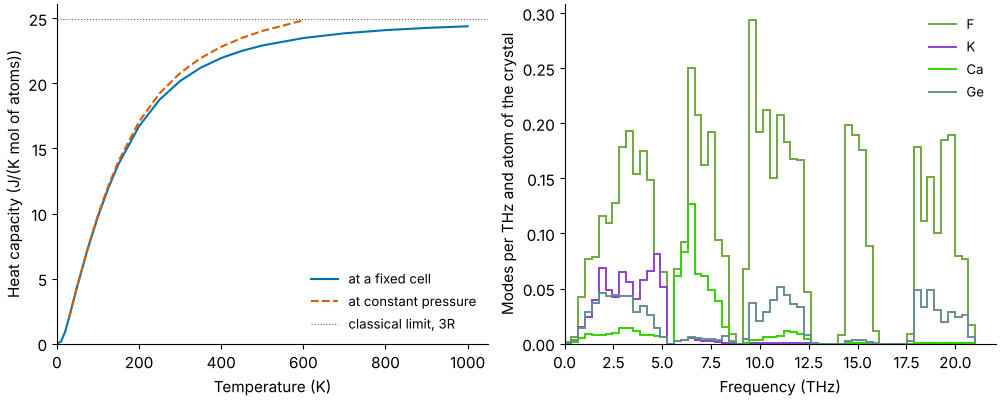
The lattice's heat capacity in S17 (left), and the density of the phonons from which it comes, divided among the elements by their shares of each mode's kinetic energy (right). The curve at constant pressure ends before the strain from warming passes 1.7% in the mean or 3% in one direction.

#### Stiffness

The cell was strained by ±0.6% in each of the six Voigt directions, with shears as engineering strains, and its atoms were relaxed each time. x, y and z are the Cartesian axes in which the conventional cell's unit vectors are a = (1.000, 0.000, −0.006), b = (0.000, 1.000, 0.000), c = (−0.054, 0.000, 0.999). Stresses are in GPa, and positive in tension.

| Strain | xx | yy | zz | yz | xz | xy | Energy (meV/atom) | Largest shift (Å) |
| --- | --- | --- | --- | --- | --- | --- | --- | --- |
| +xx | 0.385 | 0.192 | 0.106 | 0.000 | 0.076 | 0.000 | 0.102 | 0.023 |
| −xx | −0.403 | −0.204 | −0.114 | 0.000 | −0.076 | 0.000 | 0.105 | 0.022 |
| +yy | 0.192 | 0.386 | 0.108 | 0.000 | 0.003 | 0.000 | 0.103 | 0.020 |
| −yy | −0.204 | −0.400 | −0.111 | 0.000 | 0.000 | 0.000 | 0.105 | 0.021 |
| +zz | 0.104 | 0.107 | 0.260 | 0.000 | 0.019 | 0.000 | 0.071 | 0.029 |
| −zz | −0.116 | −0.114 | −0.284 | 0.000 | −0.020 | 0.000 | 0.074 | 0.027 |
| +yz | 0.000 | 0.000 | 0.000 | 0.091 | 0.000 | −0.017 | 0.026 | 0.009 |
| −yz | 0.000 | 0.000 | 0.000 | −0.091 | 0.000 | 0.017 | 0.026 | 0.009 |
| +xz | 0.073 | 0.000 | 0.019 | 0.000 | 0.113 | 0.000 | 0.032 | 0.017 |
| −xz | −0.079 | −0.003 | −0.020 | 0.000 | −0.113 | 0.000 | 0.032 | 0.017 |
| +xy | −0.001 | −0.003 | −0.001 | −0.017 | 0.000 | 0.164 | 0.045 | 0.013 |
| −xy | −0.001 | −0.003 | −0.001 | 0.017 | 0.000 | −0.164 | 0.045 | 0.013 |

Each column of the stiffness is the difference between two such stresses over 0.012. So C₁₁ = (0.385 − (−0.403))/0.012 = 65.6 GPa. Making the matrix symmetric and giving it the relaxed structure's symmetry changes no entry by more than 0.1 GPa.

| C (GPa) | xx | yy | zz | yz | xz | xy |
| --- | --- | --- | --- | --- | --- | --- |
| xx | 65.6 | 33.0 | 18.3 | 0.0 | 12.7 | 0.0 |
| yy | 33.0 | 65.5 | 18.3 | 0.0 | 0.3 | 0.0 |
| zz | 18.3 | 18.3 | 45.3 | 0.0 | 3.3 | 0.0 |
| yz | 0.0 | 0.0 | 0.0 | 15.2 | 0.0 | −2.9 |
| xz | 12.7 | 0.3 | 3.3 | 0.0 | 18.8 | 0.0 |
| xy | 0.0 | 0.0 | 0.0 | −2.9 | 0.0 | 27.3 |

Its least eigenvalue is 13.7 GPa, so it resists every strain. Its inverse is the compliance S, and one over the sum of S's upper left nine entries is the static bulk modulus under even pressure, 31.4 GPa.

#### Grüneisen parameters

The force constants were calculated again in each of the twelve strained cells. A mode with eigenvector e and angular frequency ω then has γᵢ = −⟨e|∂D/∂εᵢ|e⟩/(2ω²) = −∂ln ω/∂εᵢ, where D is the dynamical matrix, and its volume parameter is the mean of γ along x, y and z. The optical modes at Γ are these. Each tensor is given the relaxed structure's symmetry, since a supercell can have less. Modes within 0.005 THz share their mean. No separate long-range electric term is added to the phonons, so the splitting of longitudinal from transverse optical modes is missing at Γ and rough near it.

| Mode | THz | Mostly | γ xx | γ yy | γ zz | γ volume |
| --- | --- | --- | --- | --- | --- | --- |
| 4 | 1.19 | F 55% | 1.34 | 0.52 | 3.70 | 1.85 |
| 5 | 1.29 | F 46% | −1.29 | 3.12 | 1.78 | 1.20 |
| 6 | 1.42 | F 46% | 0.18 | 0.51 | 2.03 | 0.91 |
| 7 | 1.54 | F 50% | 1.73 | 4.93 | 1.15 | 2.60 |
| 8 | 1.60 | K 71% | 2.73 | 3.62 | 5.00 | 3.78 |
| 9 | 1.69 | F 71% | 0.99 | 4.15 | 5.94 | 3.69 |
| 10 | 1.70 | K 43% | 0.99 | 4.15 | 5.94 | 3.69 |
| 11 | 1.84 | K 57% | 5.34 | 5.09 | 4.82 | 5.08 |
| 12 | 1.88 | F 56% | 1.77 | 2.47 | 2.43 | 2.23 |
| 13 | 1.94 | K 70% | 4.22 | 5.16 | 4.22 | 4.53 |
| 14 | 2.25 | F 66% | 0.40 | 2.82 | 2.03 | 1.75 |
| 15 | 2.33 | F 71% | 1.58 | 0.78 | 2.34 | 1.57 |
| 16 | 2.34 | F 55% | 1.64 | 2.93 | 1.20 | 1.92 |
| 17 | 2.54 | F 55% | 0.27 | 2.29 | 1.02 | 1.19 |
| 18 | 2.61 | F 75% | 0.32 | 0.29 | 2.17 | 0.93 |
| 19 | 2.63 | F 70% | 2.33 | 0.41 | 3.22 | 1.99 |
| 20 | 2.81 | F 60% | 0.39 | 1.62 | 2.05 | 1.35 |
| 21 | 2.81 | F 67% | 0.24 | 0.74 | 1.07 | 0.68 |
| 22 | 2.82 | F 82% | 0.24 | 0.74 | 1.07 | 0.68 |
| 23 | 2.92 | F 56% | 1.46 | 4.83 | 3.15 | 3.15 |
| 24 | 3.05 | F 48% | 0.77 | 1.96 | 0.88 | 1.20 |
| 25 | 3.08 | F 56% | 3.54 | 3.05 | 3.26 | 3.29 |
| 26 | 3.09 | F 76% | 1.07 | 1.02 | 2.27 | 1.45 |
| 27 | 3.09 | F 65% | 1.04 | 1.98 | 3.90 | 2.30 |
| 28 | 3.18 | F 79% | 1.38 | 3.53 | 3.08 | 2.66 |
| 29 | 3.36 | F 68% | 2.14 | 2.66 | 2.30 | 2.37 |
| 30 | 3.39 | F 69% | 1.61 | 2.45 | 2.39 | 2.15 |
| 31 | 3.49 | F 52% | 0.87 | 4.33 | 1.68 | 2.30 |
| 32 | 3.57 | F 83% | 1.66 | 0.91 | 4.09 | 2.22 |
| 33 | 3.70 | F 65% | 1.24 | 2.32 | 1.64 | 1.73 |
| 34 | 3.74 | F 69% | 1.34 | 1.77 | 2.13 | 1.75 |
| 35 | 3.89 | F 66% | 1.21 | 2.70 | 2.06 | 1.99 |
| 36 | 3.90 | F 85% | 1.21 | 2.70 | 2.06 | 1.99 |
| 37 | 4.02 | F 64% | 0.84 | 2.78 | 1.76 | 1.80 |
| 38 | 4.10 | F 92% | 1.72 | 2.69 | 1.33 | 1.91 |
| 39 | 4.17 | K 52% | 1.59 | 3.27 | 2.12 | 2.33 |
| 40 | 4.25 | F 51% | 1.56 | 2.69 | 2.27 | 2.17 |
| 41 | 4.27 | K 59% | 0.94 | 2.17 | 1.87 | 1.66 |
| 42 | 4.44 | K 55% | 1.40 | 2.08 | 1.69 | 1.72 |
| 43 | 4.49 | F 79% | 2.15 | 1.08 | 2.40 | 1.88 |
| 44 | 4.61 | F 67% | 2.39 | 1.01 | 2.49 | 1.96 |
| 45 | 4.85 | F 45% | 1.33 | 3.13 | 1.19 | 1.88 |
| 46 | 4.90 | K 51% | 0.56 | 1.39 | 1.29 | 1.08 |
| 47 | 4.91 | K 44% | 1.25 | 3.04 | 1.24 | 1.85 |
| 48 | 4.96 | F 51% | 0.54 | 1.57 | 0.89 | 1.00 |
| 49 | 5.76 | Ca 56% | −0.35 | 0.79 | 0.91 | 0.45 |
| 50 | 6.01 | F 51% | 0.16 | 0.86 | 0.65 | 0.55 |
| 51 | 6.05 | Ca 73% | 1.28 | 1.00 | 0.89 | 1.06 |
| 52 | 6.12 | F 53% | 0.55 | 0.54 | 0.92 | 0.67 |
| 53 | 6.13 | Ca 56% | 2.13 | 1.16 | 0.44 | 1.24 |
| 54 | 6.42 | F 74% | 0.79 | 0.39 | 0.87 | 0.68 |
| 55 | 6.42 | F 77% | 0.79 | 0.39 | 0.87 | 0.68 |
| 56 | 6.44 | F 84% | 0.27 | 0.55 | 0.91 | 0.58 |
| 57 | 6.52 | F 70% | 0.62 | 0.65 | 1.19 | 0.82 |
| 58 | 6.55 | Ca 49% | 1.90 | 0.16 | 1.50 | 1.19 |
| 59 | 6.58 | F 64% | 1.07 | 1.95 | 0.77 | 1.26 |
| 60 | 6.59 | F 84% | 0.54 | 0.48 | 0.39 | 0.47 |
| 61 | 6.62 | F 73% | 1.12 | 1.08 | 0.77 | 0.99 |
| 62 | 6.80 | F 62% | 1.11 | 1.40 | 0.19 | 0.90 |
| 63 | 6.84 | Ca 52% | 1.27 | 1.01 | 1.06 | 1.11 |
| 64 | 6.87 | F 92% | 0.15 | 0.60 | 0.55 | 0.43 |
| 65 | 7.10 | Ca 59% | 1.68 | 0.90 | 0.56 | 1.05 |
| 66 | 7.35 | F 80% | 0.48 | 1.29 | 0.36 | 0.71 |
| 67 | 7.35 | F 82% | 1.04 | 1.09 | 0.47 | 0.86 |
| 68 | 7.39 | F 88% | 0.45 | 1.01 | 0.47 | 0.65 |
| 69 | 7.42 | F 68% | 0.58 | 0.71 | 0.18 | 0.49 |
| 70 | 7.54 | F 82% | 1.29 | 0.99 | 0.85 | 1.04 |
| 71 | 7.57 | F 97% | 0.56 | 0.73 | 0.14 | 0.48 |
| 72 | 7.59 | F 79% | 1.21 | 0.80 | 0.79 | 0.93 |
| 73 | 7.62 | F 63% | 0.53 | 1.34 | 0.27 | 0.71 |
| 74 | 7.65 | F 78% | 1.47 | 1.33 | 0.59 | 1.13 |
| 75 | 7.83 | F 59% | 1.16 | 0.57 | 1.35 | 1.02 |
| 76 | 7.96 | Ca 53% | 1.27 | 0.72 | 1.16 | 1.05 |
| 77 | 8.41 | F 71% | 0.36 | 0.93 | 0.35 | 0.55 |
| 78 | 8.41 | F 80% | 0.36 | 0.93 | 0.35 | 0.55 |
| 79 | 9.37 | F 93% | 0.27 | 0.23 | 0.34 | 0.28 |
| 80 | 9.54 | F 82% | −0.01 | 0.30 | 0.23 | 0.17 |
| 81 | 9.60 | F 80% | 0.34 | −0.02 | 0.22 | 0.18 |
| 82 | 9.64 | F 90% | 0.29 | 0.14 | 0.22 | 0.22 |
| 83 | 9.66 | F 68% | −0.24 | 0.18 | 0.17 | 0.04 |
| 84 | 9.84 | F 86% | 0.16 | 0.38 | 0.32 | 0.29 |
| 85 | 9.87 | F 80% | 0.13 | 0.21 | 0.17 | 0.17 |
| 86 | 9.90 | F 90% | 0.03 | 0.52 | 0.15 | 0.23 |
| 87 | 9.92 | F 91% | 0.24 | 0.26 | 0.25 | 0.25 |
| 88 | 9.95 | F 70% | −0.04 | 0.27 | 0.20 | 0.14 |
| 89 | 10.11 | F 69% | −0.03 | 0.12 | 0.22 | 0.10 |
| 90 | 10.20 | F 65% | −0.14 | 0.19 | 0.17 | 0.07 |
| 91 | 10.27 | F 91% | 0.30 | 0.19 | 0.33 | 0.27 |
| 92 | 10.30 | F 99% | 0.43 | 0.39 | 0.18 | 0.33 |
| 93 | 10.33 | F 93% | 0.50 | 0.14 | 0.57 | 0.40 |
| 94 | 10.34 | F 91% | 0.30 | 0.35 | 0.20 | 0.29 |
| 95 | 10.35 | F 77% | 0.07 | 0.24 | 0.23 | 0.18 |
| 96 | 10.38 | F 94% | 0.50 | 0.12 | 0.62 | 0.41 |
| 97 | 10.79 | F 69% | 0.29 | 0.29 | 0.18 | 0.26 |
| 98 | 10.84 | F 75% | 0.13 | 0.40 | 0.27 | 0.27 |
| 99 | 10.85 | F 72% | 0.34 | 0.18 | 0.47 | 0.33 |
| 100 | 10.87 | F 75% | 0.18 | 0.38 | 0.19 | 0.25 |
| 101 | 10.94 | F 70% | 0.63 | 0.18 | 0.37 | 0.39 |
| 102 | 10.96 | F 82% | 0.18 | 0.54 | 0.41 | 0.38 |
| 103 | 11.05 | F 92% | 0.19 | 0.49 | 0.18 | 0.29 |
| 104 | 11.13 | F 96% | 0.23 | 0.56 | 0.36 | 0.38 |
| 105 | 11.31 | F 84% | 0.24 | 0.47 | 0.52 | 0.41 |
| 106 | 11.33 | F 77% | 0.38 | 0.50 | 0.53 | 0.47 |
| 107 | 11.42 | F 68% | 0.45 | 0.31 | 0.11 | 0.29 |
| 108 | 11.78 | F 86% | 0.18 | 0.88 | 0.45 | 0.50 |
| 109 | 11.89 | F 79% | 0.61 | 0.24 | 0.34 | 0.40 |
| 110 | 11.93 | F 84% | 0.24 | 0.78 | 0.41 | 0.48 |
| 111 | 11.96 | F 80% | 0.25 | 0.58 | 0.34 | 0.39 |
| 112 | 12.07 | F 75% | 0.41 | 0.60 | 0.19 | 0.40 |
| 113 | 12.29 | F 80% | 0.51 | 0.23 | 0.33 | 0.35 |
| 114 | 12.47 | F 84% | 0.34 | 0.87 | 0.55 | 0.59 |
| 115 | 14.33 | F 99% | 0.67 | 0.13 | 0.49 | 0.43 |
| 116 | 14.36 | F 99% | 0.68 | 0.12 | 0.49 | 0.43 |
| 117 | 14.53 | F 98% | 0.45 | 0.10 | 0.18 | 0.24 |
| 118 | 14.57 | F 98% | 0.43 | 0.11 | 0.07 | 0.20 |
| 119 | 14.70 | F 100% | 0.55 | 0.23 | 0.12 | 0.30 |
| 120 | 14.74 | F 99% | 0.57 | 0.25 | 0.11 | 0.31 |
| 121 | 14.87 | F 97% | 0.37 | 0.35 | 0.21 | 0.31 |
| 122 | 14.98 | F 97% | 0.38 | 0.40 | 0.20 | 0.33 |
| 123 | 15.11 | F 97% | 0.60 | 0.33 | 0.67 | 0.53 |
| 124 | 15.23 | F 99% | 0.59 | 0.57 | 0.03 | 0.40 |
| 125 | 15.29 | F 99% | 0.68 | 0.60 | −0.05 | 0.41 |
| 126 | 15.67 | F 96% | 0.69 | 0.47 | 0.47 | 0.54 |
| 127 | 17.79 | F 81% | 0.40 | 0.16 | 0.41 | 0.32 |
| 128 | 17.88 | F 81% | 0.32 | 0.24 | 0.38 | 0.32 |
| 129 | 17.92 | F 76% | 0.49 | 0.17 | 0.13 | 0.26 |
| 130 | 18.00 | F 77% | 0.40 | 0.16 | 0.17 | 0.24 |
| 131 | 18.15 | F 82% | 0.32 | 0.18 | 0.32 | 0.28 |
| 132 | 18.23 | F 83% | 0.38 | 0.26 | 0.28 | 0.31 |
| 133 | 18.32 | F 77% | 0.57 | 0.27 | 0.31 | 0.38 |
| 134 | 18.49 | F 77% | 0.49 | 0.21 | 0.44 | 0.38 |
| 135 | 18.77 | F 74% | 0.44 | 0.26 | 0.11 | 0.27 |
| 136 | 18.85 | F 73% | 0.37 | 0.55 | 0.05 | 0.32 |
| 137 | 18.90 | F 73% | 0.44 | 0.77 | 0.03 | 0.41 |
| 138 | 19.31 | F 71% | 0.34 | 0.14 | 0.16 | 0.21 |
| 139 | 19.33 | F 98% | 0.51 | 0.32 | 0.04 | 0.29 |
| 140 | 19.34 | F 99% | 0.50 | 0.32 | 0.01 | 0.28 |
| 141 | 19.62 | F 73% | 0.41 | 0.63 | 0.12 | 0.39 |
| 142 | 19.64 | F 83% | 0.24 | 0.25 | 0.24 | 0.24 |
| 143 | 19.71 | F 92% | 0.42 | 0.40 | 0.17 | 0.33 |
| 144 | 19.84 | F 89% | 0.66 | 0.43 | 0.14 | 0.41 |
| 145 | 19.86 | F 94% | 0.38 | 0.33 | 0.20 | 0.31 |
| 146 | 19.92 | F 91% | 0.40 | 0.55 | 0.15 | 0.37 |
| 147 | 19.99 | F 77% | 0.52 | 0.58 | 0.17 | 0.42 |
| 148 | 20.33 | F 70% | 0.61 | 0.48 | 0.07 | 0.39 |
| 149 | 20.33 | F 71% | 0.56 | 0.19 | 0.12 | 0.29 |
| 150 | 20.79 | F 68% | 0.51 | 0.56 | 0.16 | 0.41 |

Over the whole mesh, with the branches numbered by frequency at each wave vector:

| Branch | Range (THz) | Mean γ | Its standard deviation | Heat capacity at 300 K (k) | Mostly |
| --- | --- | --- | --- | --- | --- |
| 1 | 0.18 to 1.15 | 3.01 | 1.98 | 0.998 | F 53% |
| 2 | 0.24 to 1.27 | 2.70 | 1.30 | 0.998 | F 55% |
| 3 | 0.55 to 1.45 | 2.84 | 1.52 | 0.997 | F 57% |
| 4 | 1.03 to 1.50 | 2.63 | 1.43 | 0.996 | F 57% |
| 5 | 1.15 to 1.71 | 2.23 | 0.74 | 0.995 | F 49% |
| 6 | 1.31 to 1.84 | 2.30 | 0.60 | 0.994 | F 48% |
| 7 | 1.44 to 2.00 | 2.58 | 0.76 | 0.994 | F 48% |
| 8 | 1.50 to 2.04 | 2.42 | 0.84 | 0.993 | F 50% |
| 9 | 1.64 to 2.14 | 2.60 | 0.66 | 0.992 | F 49% |
| 10 | 1.71 to 2.22 | 2.86 | 0.78 | 0.992 | F 49% |
| 11 | 1.81 to 2.33 | 2.76 | 1.07 | 0.991 | F 45% |
| 12 | 1.87 to 2.41 | 2.40 | 0.88 | 0.990 | F 47% |
| 13 | 1.96 to 2.57 | 2.01 | 0.66 | 0.989 | F 50% |
| 14 | 2.07 to 2.62 | 2.02 | 0.44 | 0.988 | F 50% |
| 15 | 2.13 to 2.75 | 1.88 | 0.29 | 0.987 | F 53% |
| 16 | 2.18 to 2.80 | 1.86 | 0.36 | 0.987 | F 57% |
| 17 | 2.37 to 2.91 | 1.88 | 0.42 | 0.986 | F 58% |
| 18 | 2.43 to 2.95 | 1.79 | 0.34 | 0.985 | F 58% |
| 19 | 2.49 to 3.01 | 1.83 | 0.32 | 0.984 | F 57% |
| 20 | 2.52 to 3.05 | 1.87 | 0.31 | 0.983 | F 58% |
| 21 | 2.73 to 3.10 | 1.67 | 0.37 | 0.982 | F 62% |
| 22 | 2.75 to 3.13 | 1.75 | 0.49 | 0.981 | F 61% |
| 23 | 2.95 to 3.17 | 2.20 | 0.50 | 0.980 | F 61% |
| 24 | 3.02 to 3.23 | 2.03 | 0.46 | 0.979 | F 63% |
| 25 | 3.07 to 3.31 | 2.03 | 0.50 | 0.979 | F 62% |
| 26 | 3.11 to 3.38 | 1.93 | 0.49 | 0.978 | F 61% |
| 27 | 3.14 to 3.49 | 1.85 | 0.43 | 0.977 | F 60% |
| 28 | 3.23 to 3.54 | 1.84 | 0.42 | 0.976 | F 65% |
| 29 | 3.32 to 3.60 | 1.63 | 0.32 | 0.975 | F 67% |
| 30 | 3.36 to 3.64 | 1.63 | 0.25 | 0.974 | F 69% |
| 31 | 3.43 to 3.70 | 1.73 | 0.26 | 0.973 | F 64% |
| 32 | 3.48 to 3.76 | 1.75 | 0.22 | 0.972 | F 63% |
| 33 | 3.59 to 4.01 | 1.73 | 0.26 | 0.970 | F 62% |
| 34 | 3.69 to 4.07 | 1.63 | 0.25 | 0.969 | F 64% |
| 35 | 3.78 to 4.16 | 1.62 | 0.19 | 0.967 | F 68% |
| 36 | 3.89 to 4.22 | 1.70 | 0.22 | 0.966 | F 65% |
| 37 | 3.98 to 4.29 | 1.77 | 0.21 | 0.965 | F 66% |
| 38 | 4.01 to 4.32 | 1.71 | 0.26 | 0.964 | F 64% |
| 39 | 4.11 to 4.39 | 1.78 | 0.30 | 0.963 | F 55% |
| 40 | 4.17 to 4.44 | 1.70 | 0.28 | 0.962 | F 59% |
| 41 | 4.22 to 4.50 | 1.60 | 0.23 | 0.960 | F 62% |
| 42 | 4.25 to 4.55 | 1.58 | 0.21 | 0.959 | F 63% |
| 43 | 4.46 to 4.78 | 1.70 | 0.09 | 0.956 | F 52% |
| 44 | 4.51 to 4.83 | 1.69 | 0.12 | 0.955 | F 51% |
| 45 | 4.69 to 4.94 | 1.85 | 0.22 | 0.952 | K 48% |
| 46 | 4.76 to 4.95 | 1.80 | 0.21 | 0.951 | K 49% |
| 47 | 4.91 to 5.10 | 1.53 | 0.24 | 0.948 | F 51% |
| 48 | 4.96 to 5.13 | 1.53 | 0.21 | 0.947 | F 52% |
| 49 | 5.61 to 5.87 | 0.71 | 0.12 | 0.933 | F 50% |
| 50 | 5.65 to 6.04 | 0.82 | 0.16 | 0.931 | F 49% |
| 51 | 5.80 to 6.22 | 1.04 | 0.10 | 0.926 | Ca 50% |
| 52 | 5.87 to 6.27 | 0.94 | 0.13 | 0.924 | F 51% |
| 53 | 6.07 to 6.33 | 0.91 | 0.13 | 0.921 | F 56% |
| 54 | 6.17 to 6.40 | 0.92 | 0.17 | 0.920 | F 58% |
| 55 | 6.25 to 6.45 | 1.01 | 0.22 | 0.918 | F 56% |
| 56 | 6.31 to 6.48 | 1.01 | 0.28 | 0.917 | F 56% |
| 57 | 6.36 to 6.53 | 0.96 | 0.24 | 0.916 | F 60% |
| 58 | 6.41 to 6.60 | 0.90 | 0.17 | 0.914 | F 62% |
| 59 | 6.50 to 6.67 | 0.76 | 0.18 | 0.913 | F 70% |
| 60 | 6.55 to 6.73 | 0.67 | 0.15 | 0.911 | F 77% |
| 61 | 6.61 to 6.78 | 0.70 | 0.14 | 0.910 | F 73% |
| 62 | 6.64 to 6.85 | 0.72 | 0.14 | 0.909 | F 75% |
| 63 | 6.70 to 6.92 | 0.77 | 0.15 | 0.907 | F 74% |
| 64 | 6.71 to 7.01 | 0.72 | 0.11 | 0.905 | F 76% |
| 65 | 6.78 to 7.21 | 0.79 | 0.11 | 0.903 | F 66% |
| 66 | 6.83 to 7.33 | 0.85 | 0.08 | 0.900 | F 67% |
| 67 | 6.97 to 7.38 | 0.84 | 0.10 | 0.898 | F 75% |
| 68 | 7.04 to 7.41 | 0.82 | 0.12 | 0.896 | F 75% |
| 69 | 7.19 to 7.53 | 0.80 | 0.11 | 0.893 | F 78% |
| 70 | 7.21 to 7.56 | 0.79 | 0.11 | 0.891 | F 79% |
| 71 | 7.31 to 7.59 | 0.81 | 0.10 | 0.890 | F 75% |
| 72 | 7.32 to 7.64 | 0.84 | 0.10 | 0.889 | F 73% |
| 73 | 7.56 to 7.76 | 0.94 | 0.05 | 0.884 | F 77% |
| 74 | 7.59 to 7.84 | 0.97 | 0.06 | 0.883 | F 74% |
| 75 | 7.69 to 7.90 | 0.97 | 0.05 | 0.880 | F 71% |
| 76 | 7.72 to 7.96 | 0.97 | 0.07 | 0.879 | F 66% |
| 77 | 8.27 to 8.46 | 0.50 | 0.04 | 0.864 | F 78% |
| 78 | 8.30 to 8.49 | 0.51 | 0.05 | 0.863 | F 77% |
| 79 | 9.31 to 9.52 | 0.22 | 0.06 | 0.830 | F 92% |
| 80 | 9.34 to 9.55 | 0.22 | 0.05 | 0.829 | F 90% |
| 81 | 9.40 to 9.65 | 0.18 | 0.04 | 0.826 | F 90% |
| 82 | 9.43 to 9.69 | 0.17 | 0.04 | 0.826 | F 89% |
| 83 | 9.51 to 9.81 | 0.20 | 0.05 | 0.823 | F 86% |
| 84 | 9.55 to 9.84 | 0.21 | 0.05 | 0.822 | F 85% |
| 85 | 9.69 to 9.90 | 0.26 | 0.06 | 0.819 | F 87% |
| 86 | 9.72 to 9.94 | 0.29 | 0.05 | 0.817 | F 88% |
| 87 | 9.87 to 10.05 | 0.29 | 0.04 | 0.813 | F 92% |
| 88 | 9.94 to 10.08 | 0.27 | 0.05 | 0.812 | F 91% |
| 89 | 10.07 to 10.24 | 0.30 | 0.07 | 0.806 | F 90% |
| 90 | 10.10 to 10.26 | 0.30 | 0.07 | 0.806 | F 90% |
| 91 | 10.25 to 10.44 | 0.30 | 0.03 | 0.799 | F 83% |
| 92 | 10.27 to 10.56 | 0.29 | 0.02 | 0.797 | F 81% |
| 93 | 10.30 to 10.64 | 0.31 | 0.03 | 0.795 | F 84% |
| 94 | 10.34 to 10.68 | 0.31 | 0.03 | 0.794 | F 84% |
| 95 | 10.37 to 10.78 | 0.29 | 0.05 | 0.790 | F 79% |
| 96 | 10.38 to 10.82 | 0.27 | 0.04 | 0.789 | F 77% |
| 97 | 10.81 to 11.12 | 0.28 | 0.08 | 0.780 | F 75% |
| 98 | 10.82 to 11.19 | 0.26 | 0.07 | 0.778 | F 76% |
| 99 | 10.85 to 11.24 | 0.20 | 0.09 | 0.776 | F 74% |
| 100 | 10.89 to 11.26 | 0.22 | 0.09 | 0.775 | F 75% |
| 101 | 10.96 to 11.33 | 0.32 | 0.03 | 0.772 | F 81% |
| 102 | 11.04 to 11.37 | 0.33 | 0.03 | 0.770 | F 82% |
| 103 | 11.08 to 11.51 | 0.35 | 0.04 | 0.767 | F 79% |
| 104 | 11.13 to 11.55 | 0.37 | 0.04 | 0.765 | F 76% |
| 105 | 11.30 to 11.62 | 0.39 | 0.04 | 0.761 | F 75% |
| 106 | 11.36 to 11.67 | 0.39 | 0.03 | 0.759 | F 74% |
| 107 | 11.44 to 11.76 | 0.43 | 0.05 | 0.755 | F 78% |
| 108 | 11.61 to 11.81 | 0.43 | 0.05 | 0.752 | F 79% |
| 109 | 11.75 to 11.97 | 0.41 | 0.04 | 0.747 | F 81% |
| 110 | 11.75 to 11.98 | 0.42 | 0.03 | 0.746 | F 80% |
| 111 | 11.90 to 12.15 | 0.44 | 0.02 | 0.742 | F 81% |
| 112 | 11.95 to 12.23 | 0.43 | 0.03 | 0.740 | F 80% |
| 113 | 11.99 to 12.59 | 0.44 | 0.04 | 0.733 | F 78% |
| 114 | 12.10 to 12.64 | 0.48 | 0.04 | 0.730 | F 77% |
| 115 | 14.34 to 14.64 | 0.38 | 0.04 | 0.650 | F 99% |
| 116 | 14.36 to 14.69 | 0.36 | 0.05 | 0.649 | F 99% |
| 117 | 14.44 to 14.80 | 0.31 | 0.06 | 0.645 | F 98% |
| 118 | 14.46 to 14.93 | 0.33 | 0.08 | 0.644 | F 98% |
| 119 | 14.68 to 15.00 | 0.33 | 0.06 | 0.639 | F 98% |
| 120 | 14.72 to 15.08 | 0.35 | 0.05 | 0.636 | F 98% |
| 121 | 14.82 to 15.19 | 0.35 | 0.06 | 0.632 | F 98% |
| 122 | 14.91 to 15.32 | 0.38 | 0.06 | 0.628 | F 98% |
| 123 | 15.07 to 15.42 | 0.38 | 0.06 | 0.623 | F 98% |
| 124 | 15.20 to 15.51 | 0.39 | 0.06 | 0.620 | F 98% |
| 125 | 15.29 to 15.75 | 0.40 | 0.07 | 0.615 | F 98% |
| 126 | 15.41 to 16.04 | 0.42 | 0.08 | 0.609 | F 97% |
| 127 | 17.81 to 18.13 | 0.33 | 0.04 | 0.523 | F 79% |
| 128 | 17.85 to 18.17 | 0.33 | 0.04 | 0.521 | F 79% |
| 129 | 17.93 to 18.25 | 0.33 | 0.04 | 0.519 | F 78% |
| 130 | 17.94 to 18.29 | 0.33 | 0.03 | 0.518 | F 78% |
| 131 | 18.01 to 18.41 | 0.35 | 0.03 | 0.514 | F 78% |
| 132 | 18.08 to 18.44 | 0.34 | 0.03 | 0.512 | F 78% |
| 133 | 18.40 to 18.75 | 0.24 | 0.07 | 0.503 | F 76% |
| 134 | 18.44 to 18.79 | 0.25 | 0.06 | 0.500 | F 75% |
| 135 | 18.62 to 18.90 | 0.30 | 0.07 | 0.496 | F 75% |
| 136 | 18.69 to 19.00 | 0.35 | 0.04 | 0.493 | F 74% |
| 137 | 18.80 to 19.17 | 0.31 | 0.03 | 0.488 | F 77% |
| 138 | 18.85 to 19.32 | 0.31 | 0.03 | 0.484 | F 79% |
| 139 | 19.12 to 19.36 | 0.30 | 0.02 | 0.479 | F 88% |
| 140 | 19.21 to 19.43 | 0.29 | 0.02 | 0.477 | F 92% |
| 141 | 19.30 to 19.76 | 0.30 | 0.03 | 0.472 | F 91% |
| 142 | 19.31 to 19.81 | 0.30 | 0.03 | 0.470 | F 88% |
| 143 | 19.40 to 19.86 | 0.34 | 0.02 | 0.466 | F 85% |
| 144 | 19.52 to 19.89 | 0.34 | 0.02 | 0.463 | F 86% |
| 145 | 19.65 to 20.12 | 0.36 | 0.02 | 0.459 | F 83% |
| 146 | 19.71 to 20.28 | 0.36 | 0.02 | 0.456 | F 82% |
| 147 | 19.75 to 20.40 | 0.36 | 0.02 | 0.452 | F 78% |
| 148 | 19.87 to 20.45 | 0.38 | 0.03 | 0.447 | F 75% |
| 149 | 20.25 to 20.83 | 0.36 | 0.02 | 0.438 | F 76% |
| 150 | 20.30 to 21.02 | 0.35 | 0.03 | 0.433 | F 75% |

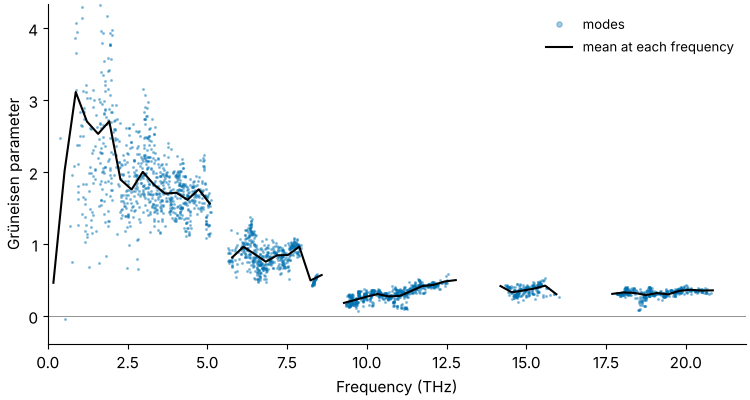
The volume Grüneisen parameters of 2,500 modes of S17 picked at random from the mesh, of which 18 lie outside the plot. A positive one softens as the crystal swells. Modes with a negative one hold 0.0% of the heat capacity at 300 K.

#### Expansion to first order

Warming at a fixed cell builds up a thermal pressure, positive in compression, whose slope with temperature is Σ c·γᵢ/V over the modes, where c is a mode's heat capacity. Letting the cell yield turns that into α = S·Σ c·γ/V. At 300 K, Cv = 2.4281 k per atom and V = 13.690 Å³ per atom, so Cv/V = 2.4487 MPa/K.

| Direction | γ, weighted by heat capacity | Thermal pressure's slope (MPa/K) | α (10⁻⁶/K) |
| --- | --- | --- | --- |
| xx | 0.805 | 1.970 | −5.10 |
| yy | 1.313 | 3.216 | 38.62 |
| zz | 1.127 | 2.760 | 46.33 |
| yz | 0.000 | 0.000 | 0.00 |
| xz | 0.150 | 0.367 | 14.36 |
| xy | 0.000 | 0.000 | 0.00 |

The first three add up to a volume coefficient of 79.8×10⁻⁶/K, and the shears are engineering strains. The tensor's principal values are −6.1, 38.6, 47.3×10⁻⁶/K. Zero-point motion alone swells the static cell by 1.11% in volume. The heat capacity at constant pressure adds T·V·α·C·α, which is 0.0736 k per atom at 300 K.

| T (K) | γ = αBV/Cv | α along a (10⁻⁶/K) | along b | along c | α volume | Volume over the static one (%) | Cp (J/(K mol of atoms)) |
| --- | --- | --- | --- | --- | --- | --- | --- |
| 30 | 2.317 | −6.46 | 11.34 | 13.04 | 18.17 | 1.131 | 2.031 |
| 40 | 2.140 | −7.10 | 15.36 | 18.35 | 26.92 | 1.153 | 3.262 |
| 50 | 1.997 | −7.58 | 18.90 | 22.72 | 34.44 | 1.184 | 4.479 |
| 75 | 1.715 | −8.19 | 25.46 | 30.36 | 48.25 | 1.289 | 7.331 |
| 100 | 1.515 | −8.22 | 29.60 | 35.06 | 57.22 | 1.421 | 9.876 |
| 125 | 1.373 | −7.95 | 32.31 | 38.16 | 63.38 | 1.573 | 12.105 |
| 150 | 1.271 | −7.54 | 34.16 | 40.30 | 67.84 | 1.737 | 14.027 |
| 200 | 1.142 | −6.62 | 36.46 | 42.97 | 73.78 | 2.092 | 17.061 |
| 250 | 1.068 | −5.81 | 37.79 | 44.48 | 77.45 | 2.471 | 19.235 |
| 300 | 1.022 | −5.18 | 38.62 | 45.41 | 79.85 | 2.865 | 20.800 |
| 350 | 0.993 | −4.70 | 39.17 | 46.01 | 81.48 | 3.268 | 21.949 |
| 400 | 0.973 | −4.34 | 39.55 | 46.43 | 82.64 | 3.679 | 22.817 |
| 450 | 0.959 | −4.07 | 39.82 | 46.72 | 83.48 | 4.094 | 23.492 |
| 500 | 0.949 | −3.86 | 40.03 | 46.94 | 84.11 | 4.513 | 24.033 |
| 600 | 0.935 | −3.56 | 40.30 | 47.23 | 84.97 | 5.359 | 24.853 |

Under 30 K the mesh is too coarse for the few modes that count. By 700 K the strain from warming has passed 1.7% in the mean or 3% in one direction, and a theory of first order gives no value.

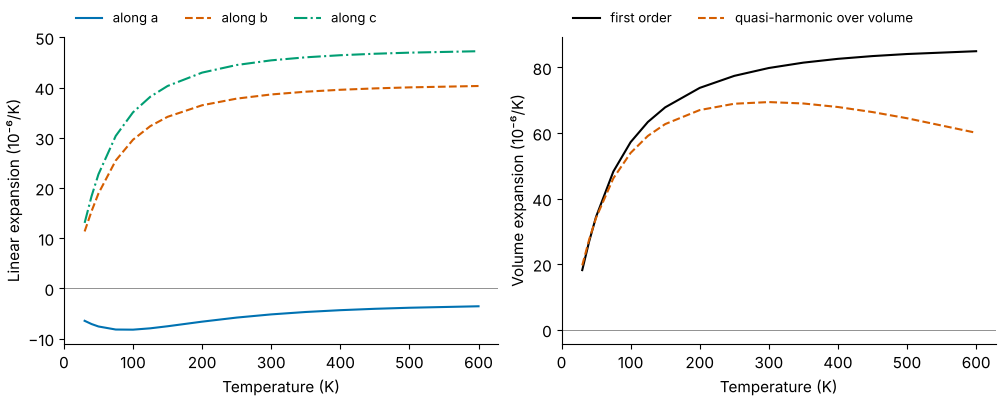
The coefficients of thermal expansion of S17, along the conventional cell's axes to first order (left) and of its volume (right). The first-order curves end before the strain from warming passes 1.7% in the mean or 3% in one direction. The quasi-harmonic curve ends where its least free energy leaves the volumes in the fit, or at 1,000 K.

#### The quasi-harmonic approximation over volume

At each of these volumes the cell's shape and the atoms were relaxed in the static potential, and the phonons were calculated again. Energies are in meV per atom, the static one being measured from the static minimum.

| Change (%) | Volume (Å³/atom) | Static energy | Static pressure (GPa) | Lowest mode (THz) | Mean (THz) | Phonons' free energy at 0 K | 300 K | 600 K | 900 K | In the fit |
| --- | --- | --- | --- | --- | --- | --- | --- | --- | --- | --- |
| −3.5 | 13.211 | 1.83 | 1.291 | 0.21 | 9.415 | 58.40 | 23.46 | −74.76 | −210.59 | no |
| −2.0 | 13.416 | 0.57 | 0.686 | 0.20 | 9.332 | 57.89 | 22.28 | −76.95 | −213.83 | yes |
| −1.0 | 13.553 | 0.14 | 0.332 | 0.19 | 9.279 | 57.56 | 21.44 | −78.52 | −216.13 | yes |
| 0.0 | 13.690 | 0.00 | 0.000 | 0.17 | 9.232 | 57.27 | 20.75 | −79.80 | −218.03 | yes |
| 1.0 | 13.827 | 0.13 | −0.295 | 0.18 | 9.186 | 56.98 | 19.99 | −81.23 | −220.14 | yes |
| 2.0 | 13.964 | 0.49 | −0.552 | 0.17 | 9.144 | 56.73 | 19.29 | −82.54 | −222.09 | yes |
| 3.5 | 14.169 | 1.41 | −0.858 | 0.17 | 9.093 | 56.41 | 18.35 | −84.31 | −224.72 | yes |
| 5.0 | 14.375 | 2.62 | −0.992 | 0.15 | 9.070 | 56.27 | 17.76 | −85.44 | −226.39 | yes |
| 7.0 | 14.648 | 2.26 | −0.149 | 0.10 | 9.195 | 57.04 | 20.21 | −80.79 | −219.49 | no |
| 9.5 | 14.991 | 3.27 | −0.785 | 0.08 | 9.093 | 56.41 | 18.83 | −83.32 | −223.22 | no |

Modes that are imaginary or under 0.1 THz are left out of the sums, and take their entropy with them. So the fit uses the longest run of volumes round the static one in which a real lowest mode keeps a third of its frequency, the share that is left out changes by under 0.05%, the cell relaxed, and the results lie on smooth curves.

The static energy is fitted by a third-order Birch–Murnaghan curve, which gives the calculated pressures within 0.07 GPa, and the phonons' free energy by a parabola, which misses it at 300 K by at most 0.089 meV per atom. Their sum F is least at the equilibrium volume. There B = V·∂²F/∂V², α = (∂s/∂V)/B with s the entropy, and Cp = Cv + T·V·B·α².

| T (K) | Volume (Å³/atom) | B (GPa) | α volume (10⁻⁶/K) | The same to first order | Cp (J/(K mol of atoms)) |
| --- | --- | --- | --- | --- | --- |
| 0 | 13.8269 | 31.5 | 0.0 | 0.0 | 0.000 |
| 50 | 13.8377 | 30.9 | 34.1 | 34.4 | 4.570 |
| 75 | 13.8516 | 30.5 | 46.2 | 48.2 | 7.410 |
| 100 | 13.8691 | 30.2 | 53.9 | 57.2 | 9.934 |
| 125 | 13.8887 | 29.9 | 59.1 | 63.4 | 12.138 |
| 150 | 13.9100 | 29.6 | 62.7 | 67.8 | 14.033 |
| 200 | 13.9553 | 29.0 | 67.0 | 73.8 | 17.007 |
| 250 | 14.0030 | 28.6 | 68.9 | 77.4 | 19.113 |
| 300 | 14.0516 | 28.2 | 69.4 | 79.8 | 20.601 |
| 350 | 14.1003 | 27.9 | 69.0 | 81.5 | 21.665 |
| 400 | 14.1487 | 27.6 | 67.9 | 82.6 | 22.440 |
| 450 | 14.1963 | 27.5 | 66.4 | 83.5 | 23.015 |
| 500 | 14.2430 | 27.4 | 64.5 | 84.1 | 23.448 |
| 600 | 14.3319 | 27.4 | 60.1 | 85.0 | 24.037 |

By 700 K the least free energy has left the volumes in the fit, and no value is given.

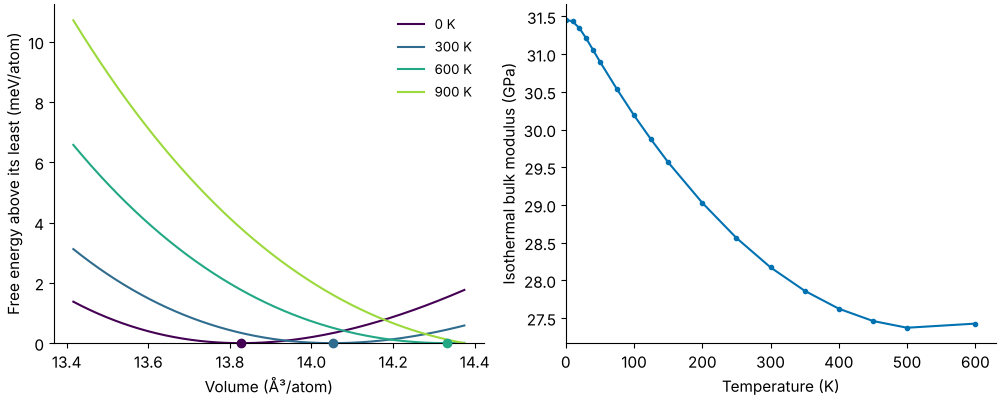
The fitted quasi-harmonic free energy of S17 against volume, each curve measured from its own lowest value, with a dot on each minimum that lies inside the range (left). The bulk modulus is the curvature at the minimum (right).

#### Error bars

The first-order calculation was repeated with a supercell of 1200 atoms, a mesh of 10×4×2 and strains of ±1.0%. Its lowest mode is 0.35 THz. At 300 K the two runs give the following.

| Run | α along a (10⁻⁶/K) | along b | along c | α volume | γ = αBV/Cv | Static B (GPa) | Cp (J/(K mol of atoms)) | Entropy (J/(K mol of atoms)) |
| --- | --- | --- | --- | --- | --- | --- | --- | --- |
| Main | −5.18 | 38.62 | 45.41 | 79.85 | 1.02 | 31.35 | 20.80 | 23.98 |
| Repeated | −2.28 | 38.60 | 41.25 | 78.70 | 1.00 | 31.18 | 20.78 | 23.99 |

The fit over volume was repeated without an outer volume.

| Fit | B (GPa) | α volume (10⁻⁶/K) |
| --- | --- | --- |
| All volumes | 28.17 | 69.45 |
| Without the smallest | 28.91 | 67.73 |
| Without the largest | 26.24 | 81.16 |

| Value | Source | Arithmetic | Change |
| --- | --- | --- | --- |
| Volume expansion, first order (10⁻⁶/K) | supercell, mesh and strain | 78.70 − 79.85 | −1.15 |
| Volume expansion, first order (10⁻⁶/K) | the two theories | 69.45 − 79.85 | −10.40 |
| Volume expansion, quasi-harmonic over volume (10⁻⁶/K) | the two theories | 79.85 − 69.45 | 10.40 |
| Volume expansion, quasi-harmonic over volume (10⁻⁶/K) | the fit's range | 81.16 − 69.45 | 11.71 |
| Grüneisen parameter, αBV/Cv | supercell, mesh and strain | 1.00 − 1.02 | −0.02 |
| Grüneisen parameter, αBV/Cv | the two theories | −10.40 × 0.0128, which is BV/Cv in 10⁶ K | −0.13 |
| Cp (J/(K mol of atoms)) | supercell, mesh and strain | 20.78 − 20.80 | −0.02 |
| Cp (J/(K mol of atoms)) | the expansion's bar | 2 × 10.46/92.01 × 0.61, which is Cp − Cv; 92.01 is the sum of the principal expansions without their signs | 0.14 |
| Vibrational entropy (J/(K mol of atoms)) | supercell, mesh and strain | 23.99 − 23.98 | 0.01 |
| Static bulk modulus (GPa) | supercell, mesh and strain | 31.18 − 31.35 | −0.17 |
| Bulk modulus, quasi-harmonic over volume (GPa) | the fit's range | 26.24 − 28.17 | −1.93 |

A value's bar is the root of the sum of the squares of its changes, and at least one in the last place that is printed.

### The polymorph's values

| At 300 K | Value | Error bar | The bar covers |
| --- | --- | --- | --- |
| Volume expansion, first order (10⁻⁶/K) | 79.8 | ±10.5 | supercell, mesh and strain; the two theories |
| Volume expansion, quasi-harmonic over volume (10⁻⁶/K) | 69.4 | ±15.7 | the two theories; the fit's range |
| Grüneisen parameter, αBV/Cv | 1.02 | ±0.13 | supercell, mesh and strain; the two theories |
| Cp (J/(K mol of atoms)) | 20.80 | ±0.14 | supercell, mesh and strain; the expansion's bar |
| Vibrational entropy (J/(K mol of atoms)) | 23.98 | ±0.01 | supercell, mesh and strain |
| Static bulk modulus (GPa) | 31.4 | ±0.2 | supercell, mesh and strain |
| Bulk modulus, quasi-harmonic over volume (GPa) | 28.2 | ±1.9 | the fit's range |
| Cp (J/(g K)) | 0.724 | ±0.005 | supercell, mesh and strain; the expansion's bar |
| Debye temperature of the hot limit, from the mean square frequency (K) | 673 | not calculated | nothing |

The linear expansion of S17 at 300 K, to first order and in 10⁻⁶/K, is:

| Run | Along a | Along b | Along c | Least principal value | Middle | Greatest |
| --- | --- | --- | --- | --- | --- | --- |
| Main | −5.2 | 38.6 | 45.4 | −6.1 | 38.6 | 47.3 |
| Repeated with other settings | −2.3 | 38.6 | 41.2 | −3.8 | 38.6 | 43.9 |

As a test, six supercells were drawn from the harmonic phonons' own distribution of displacements, with zero-point motion. This is the rms force that the harmonic constants miss in them, as a share of the whole, at the first of 100, 300 and 600 K where it passes 40%. The test's supercell is smaller than the phonons', and has harmonic constants of its own. A large share need not shift an element's mean frequency much.

| T (K) | All atoms of S17 | F | K | Ca | Ge |
| --- | --- | --- | --- | --- | --- |
| 300 | 31% | 33% | 50% | 36% | 25% |
| 600 | 45% | 48% | 79% | 47% | 29% |

No bar covers anharmonicity beyond the quasi-harmonic level or the functional's error. In S17 45% of the rms force at 600 K isn't harmonic, so its values at that temperature and above are rough. For K in S17 50% of the rms force isn't harmonic at 300 K, so that element's motion is rough from there. No separate long-range electric term is added to the phonons, so the splitting of longitudinal from transverse optical modes is missing at Γ and rough near it. Values above room temperature assume that the phase survives.

The route over volume fits a parabola to the phonons' free energy and entropy. On the same volumes, other polynomials give:

| T (K) | Fit | Volume expansion (10⁻⁶/K) | Bulk modulus (GPa) |
| --- | --- | --- | --- |
| 300 | Parabola, as above | 69.4 | 28.2 |
| 300 | Cubic | 62.6 | 32.2 |
| 300 | Quartic | 66.1 | 31.9 |
| 600 | Parabola, as above | 60.1 | 27.4 |
| 600 | Cubic | 32.7 | 46.9 |
| 600 | Quartic | 22.3 | 68.5 |

So these quasi-harmonic values hang on the fit's order, which no bar covers. The higher orders also follow the noise more, so they don't replace the parabola's.

## Thermal conductivity of the lattice of polymorph S17

The phonons here are calculated in the learned interatomic potential that was used for the structure search.

Phonons carry heat in two ways. Each mode travels as a particle until it is scattered, which gives κ = Σ c·v·v·τ/V from its heat capacity c, group velocity v and lifetime τ. Where branches lie closer together than their widths, heat also passes between them like a wave. That second part, the coherence, comes from the terms of the Green–Kubo formula that join two different branches at one wave vector, each weighted by a Lorentzian of their difference in frequency with the sum of their widths. It is negligible in simple crystals, but its share grows with temperature, and it can dominate in large or soft cells. Both need the modes' widths, and so the cubic part of the energy.

### Polymorph S17

The structure (50 atoms in the primitive cell) is at rest in the potential, and its harmonic constants come from a supercell of 3250 atoms.

#### How anharmonic it is

Six supercells were drawn at each temperature from the harmonic phonons' own distribution of displacements, with zero-point motion and without modes under 0.3 THz. The measure is the rms of the force that the harmonic constants miss, over the rms of the whole force. The test's supercell is smaller than the phonons', and has harmonic constants of its own. Perturbation theory is taken here to be rough where that passes 0.4.

| T (K) | All atoms | F | K | Ca | Ge |
| --- | --- | --- | --- | --- | --- |
| 100 | 0.191 | 0.191 | 0.280 | 0.232 | 0.185 |
| 300 | 0.308 | 0.326 | 0.505 | 0.356 | 0.254 |
| 600 | 0.450 | 0.477 | 0.787 | 0.470 | 0.292 |

#### Third-order force constants

Each atom of the primitive cell was moved by ±0.03 Å along each axis, together with each atom within 5.03 Å of it, in a supercell of 200 atoms. That took 73,224 supercells. From the force F on a third atom, Φ = −[F(+,+) − F(+,−) − F(−,+) + F(−,−)]/(4h²), where h is the step. The constants were kept for the 39,410 ordered sets of three atoms, the first in the primitive cell, that all lie within that range of one another. They should not depend on the order of the three, and averaging over the orders changed them by 0.31%. They should also sum to zero over any one atom, since moving the whole crystal costs nothing. The cut-off breaks that rule slightly, and restoring it changed them by 0.46%.

#### Widths

A mode decays into two others, or merges with one, at a rate given by the golden rule, and its width is that rate over 2π. The sum runs over a mesh of 96 wave vectors, of which 36 are distinct, with tetrahedra for the conservation of energy. Natural isotopes add a width that doesn't depend on temperature. Widths here are full widths in THz, and a lifetime is τ = 1/(2π × width). These are the optical modes at Γ. The rule fails for a mode that is wider than its frequency, and overstates the isotopes' width in a flat branch. No separate long-range electric term is added to the phonons, so the splitting of longitudinal from transverse optical modes is missing at Γ and rough near it.

| Mode | THz | Width at 100 K | 300 K | 600 K | From isotopes | Lifetime at 300 K (ps) |
| --- | --- | --- | --- | --- | --- | --- |
| 4 | 1.19 | 0.0197 | 0.0670 | 0.1361 | 0.0000 | 2.37 |
| 5 | 1.29 | 0.0238 | 0.0837 | 0.1706 | 0.0001 | 1.90 |
| 6 | 1.42 | 0.0351 | 0.1227 | 0.2498 | 0.0000 | 1.30 |
| 7 | 1.54 | 0.0292 | 0.1013 | 0.2059 | 0.0001 | 1.57 |
| 8 | 1.60 | 0.0457 | 0.1626 | 0.3315 | 0.0003 | 0.977 |
| 9 | 1.69 | 0.0480 | 0.1611 | 0.3266 | 0.0001 | 0.987 |
| 10 | 1.70 | 0.0436 | 0.1557 | 0.3176 | 0.0004 | 1.02 |
| 11 | 1.84 | 0.0957 | 0.3153 | 0.6371 | 0.0002 | 0.504 |
| 12 | 1.88 | 0.0240 | 0.0850 | 0.1737 | 0.0001 | 1.87 |
| 13 | 1.94 | 0.1124 | 0.3618 | 0.7296 | 0.0006 | 0.439 |
| 14 | 2.25 | 0.0342 | 0.1217 | 0.2486 | 0.0003 | 1.31 |
| 15 | 2.33 | 0.0597 | 0.1983 | 0.4018 | 0.0001 | 0.802 |
| 16 | 2.34 | 0.0496 | 0.1685 | 0.3424 | 0.0003 | 0.943 |
| 17 | 2.54 | 0.0321 | 0.1122 | 0.2288 | 0.0004 | 1.41 |
| 18 | 2.61 | 0.0309 | 0.1061 | 0.2159 | 0.0001 | 1.50 |
| 19 | 2.63 | 0.0470 | 0.1677 | 0.3433 | 0.0001 | 0.948 |
| 20 | 2.81 | 0.0565 | 0.1903 | 0.3864 | 0.0002 | 0.835 |
| 21 | 2.81 | 0.0300 | 0.1050 | 0.2145 | 0.0002 | 1.51 |
| 22 | 2.82 | 0.0356 | 0.1204 | 0.2446 | 0.0001 | 1.32 |
| 23 | 2.92 | 0.1083 | 0.3570 | 0.7228 | 0.0002 | 0.446 |
| 24 | 3.05 | 0.0450 | 0.1623 | 0.3340 | 0.0009 | 0.975 |
| 25 | 3.08 | 0.0791 | 0.2683 | 0.5457 | 0.0004 | 0.592 |
| 26 | 3.09 | 0.0565 | 0.1954 | 0.3988 | 0.0003 | 0.813 |
| 27 | 3.09 | 0.0921 | 0.3064 | 0.6221 | 0.0002 | 0.519 |
| 28 | 3.18 | 0.0717 | 0.2439 | 0.4961 | 0.0002 | 0.652 |
| 29 | 3.36 | 0.1084 | 0.3620 | 0.7359 | 0.0002 | 0.439 |
| 30 | 3.39 | 0.0889 | 0.3042 | 0.6193 | 0.0002 | 0.523 |
| 31 | 3.49 | 0.1007 | 0.3523 | 0.7223 | 0.0004 | 0.451 |
| 32 | 3.57 | 0.0636 | 0.2188 | 0.4478 | 0.0002 | 0.727 |
| 33 | 3.70 | 0.0810 | 0.2848 | 0.5864 | 0.0002 | 0.558 |
| 34 | 3.74 | 0.0813 | 0.2660 | 0.5398 | 0.0002 | 0.598 |
| 35 | 3.89 | 0.1028 | 0.3492 | 0.7128 | 0.0004 | 0.455 |
| 36 | 3.90 | 0.1120 | 0.3763 | 0.7681 | 0.0002 | 0.423 |
| 37 | 4.02 | 0.1519 | 0.4748 | 0.9595 | 0.0005 | 0.335 |
| 38 | 4.10 | 0.1192 | 0.4071 | 0.8344 | 0.0001 | 0.391 |
| 39 | 4.17 | 0.0796 | 0.2563 | 0.5200 | 0.0025 | 0.615 |
| 40 | 4.25 | 0.1067 | 0.3375 | 0.6840 | 0.0027 | 0.468 |
| 41 | 4.27 | 0.1131 | 0.3559 | 0.7186 | 0.0011 | 0.446 |
| 42 | 4.44 | 0.1160 | 0.3658 | 0.7390 | 0.0010 | 0.434 |
| 43 | 4.49 | 0.0775 | 0.2835 | 0.5871 | 0.0001 | 0.561 |
| 44 | 4.61 | 0.0803 | 0.2854 | 0.5885 | 0.0004 | 0.557 |
| 45 | 4.85 | 0.1724 | 0.5241 | 1.0557 | 0.0017 | 0.303 |
| 46 | 4.90 | 0.1159 | 0.3844 | 0.7823 | 0.0017 | 0.412 |
| 47 | 4.91 | 0.1275 | 0.4053 | 0.8224 | 0.0014 | 0.391 |
| 48 | 4.96 | 0.1168 | 0.3902 | 0.7948 | 0.0019 | 0.406 |
| 49 | 5.76 | 0.1276 | 0.4101 | 0.8314 | 0.0022 | 0.386 |
| 50 | 6.01 | 0.1206 | 0.3791 | 0.7665 | 0.0003 | 0.419 |
| 51 | 6.05 | 0.1190 | 0.3747 | 0.7576 | 0.0010 | 0.424 |
| 52 | 6.12 | 0.1080 | 0.3376 | 0.6833 | 0.0057 | 0.464 |
| 53 | 6.13 | 0.1243 | 0.3773 | 0.7597 | 0.0075 | 0.414 |
| 54 | 6.42 | 0.0740 | 0.2387 | 0.4854 | 0.0024 | 0.660 |
| 55 | 6.42 | 0.0959 | 0.2940 | 0.5936 | 0.0050 | 0.532 |
| 56 | 6.44 | 0.0920 | 0.2811 | 0.5671 | 0.0007 | 0.565 |
| 57 | 6.52 | 0.1302 | 0.3854 | 0.7737 | 0.0025 | 0.410 |
| 58 | 6.55 | 0.1410 | 0.4289 | 0.8649 | 0.0051 | 0.367 |
| 59 | 6.58 | 0.1143 | 0.3492 | 0.7053 | 0.0016 | 0.454 |
| 60 | 6.59 | 0.0891 | 0.2732 | 0.5521 | 0.0006 | 0.581 |
| 61 | 6.62 | 0.1048 | 0.3155 | 0.6355 | 0.0019 | 0.502 |
| 62 | 6.80 | 0.1296 | 0.3818 | 0.7687 | 0.0020 | 0.415 |
| 63 | 6.84 | 0.1845 | 0.5674 | 1.1467 | 0.0029 | 0.279 |
| 64 | 6.87 | 0.0873 | 0.2702 | 0.5473 | 0.0004 | 0.588 |
| 65 | 7.10 | 0.1170 | 0.3688 | 0.7500 | 0.0062 | 0.424 |
| 66 | 7.35 | 0.1593 | 0.4691 | 0.9460 | 0.0024 | 0.338 |
| 67 | 7.35 | 0.0808 | 0.2528 | 0.5150 | 0.0019 | 0.625 |
| 68 | 7.39 | 0.1198 | 0.3587 | 0.7240 | 0.0010 | 0.443 |
| 69 | 7.42 | 0.0897 | 0.2719 | 0.5501 | 0.0010 | 0.583 |
| 70 | 7.54 | 0.1311 | 0.4394 | 0.9044 | 0.0007 | 0.362 |
| 71 | 7.57 | 0.0920 | 0.2855 | 0.5806 | 0.0001 | 0.557 |
| 72 | 7.59 | 0.1154 | 0.3811 | 0.7836 | 0.0010 | 0.417 |
| 73 | 7.62 | 0.1483 | 0.4339 | 0.8739 | 0.0009 | 0.366 |
| 74 | 7.65 | 0.1038 | 0.3342 | 0.6838 | 0.0019 | 0.473 |
| 75 | 7.83 | 0.1575 | 0.4889 | 0.9928 | 0.0050 | 0.322 |
| 76 | 7.96 | 0.2416 | 0.7024 | 1.4120 | 0.0000 | 0.227 |
| 77 | 8.41 | 0.1695 | 0.5039 | 1.0173 | 0.0048 | 0.313 |
| 78 | 8.41 | 0.1629 | 0.4953 | 1.0034 | 0.0034 | 0.319 |
| 79 | 9.37 | 0.0874 | 0.2370 | 0.4768 | 0.0003 | 0.671 |
| 80 | 9.54 | 0.0580 | 0.1538 | 0.3057 | 0.0008 | 1.03 |
| 81 | 9.60 | 0.0616 | 0.1671 | 0.3326 | 0.0032 | 0.935 |
| 82 | 9.64 | 0.0919 | 0.2399 | 0.4752 | 0.0029 | 0.656 |
| 83 | 9.66 | 0.0500 | 0.1308 | 0.2589 | 0.0063 | 1.16 |
| 84 | 9.84 | 0.0803 | 0.2089 | 0.4151 | 0.0015 | 0.756 |
| 85 | 9.87 | 0.0884 | 0.2263 | 0.4482 | 0.0040 | 0.691 |
| 86 | 9.90 | 0.0895 | 0.2247 | 0.4456 | 0.0014 | 0.704 |
| 87 | 9.92 | 0.0711 | 0.1825 | 0.3636 | 0.0004 | 0.870 |
| 88 | 9.95 | 0.0840 | 0.2108 | 0.4148 | 0.0042 | 0.740 |
| 89 | 10.11 | 0.0423 | 0.1118 | 0.2225 | 0.0035 | 1.38 |
| 90 | 10.20 | 0.0515 | 0.1318 | 0.2602 | 0.0051 | 1.16 |
| 91 | 10.27 | 0.0626 | 0.1608 | 0.3183 | 0.0002 | 0.988 |
| 92 | 10.30 | 0.0411 | 0.1095 | 0.2181 | 0.0000 | 1.45 |
| 93 | 10.33 | 0.0831 | 0.2431 | 0.4931 | 0.0004 | 0.654 |
| 94 | 10.34 | 0.0469 | 0.1335 | 0.2693 | 0.0010 | 1.18 |
| 95 | 10.35 | 0.0651 | 0.1723 | 0.3434 | 0.0028 | 0.909 |
| 96 | 10.38 | 0.0902 | 0.2581 | 0.5212 | 0.0004 | 0.616 |
| 97 | 10.79 | 0.0934 | 0.2261 | 0.4428 | 0.0014 | 0.699 |
| 98 | 10.84 | 0.0854 | 0.2233 | 0.4429 | 0.0067 | 0.692 |
| 99 | 10.85 | 0.0995 | 0.2490 | 0.4902 | 0.0115 | 0.611 |
| 100 | 10.87 | 0.1314 | 0.3104 | 0.6048 | 0.0086 | 0.499 |
| 101 | 10.94 | 0.0941 | 0.2383 | 0.4708 | 0.0068 | 0.649 |
| 102 | 10.96 | 0.1384 | 0.3476 | 0.6840 | 0.0036 | 0.453 |
| 103 | 11.05 | 0.1093 | 0.2707 | 0.5328 | 0.0014 | 0.585 |
| 104 | 11.13 | 0.1560 | 0.3683 | 0.7193 | 0.0002 | 0.432 |
| 105 | 11.31 | 0.1210 | 0.2870 | 0.5600 | 0.0018 | 0.551 |
| 106 | 11.33 | 0.1602 | 0.3819 | 0.7466 | 0.0026 | 0.414 |
| 107 | 11.42 | 0.1159 | 0.2754 | 0.5386 | 0.0111 | 0.555 |
| 108 | 11.78 | 0.1726 | 0.3835 | 0.7406 | 0.0007 | 0.414 |
| 109 | 11.89 | 0.1133 | 0.2786 | 0.5500 | 0.0028 | 0.566 |
| 110 | 11.93 | 0.0730 | 0.1813 | 0.3584 | 0.0044 | 0.857 |
| 111 | 11.96 | 0.0897 | 0.2139 | 0.4188 | 0.0074 | 0.719 |
| 112 | 12.07 | 0.1411 | 0.3295 | 0.6429 | 0.0039 | 0.477 |
| 113 | 12.29 | 0.1622 | 0.3685 | 0.7155 | 0.0016 | 0.430 |
| 114 | 12.47 | 0.1192 | 0.2862 | 0.5600 | 0.0009 | 0.554 |
| 115 | 14.33 | 0.2692 | 0.5696 | 1.0945 | 0.0000 | 0.279 |
| 116 | 14.36 | 0.2604 | 0.5581 | 1.0750 | 0.0000 | 0.285 |
| 117 | 14.53 | 0.1991 | 0.4463 | 0.8661 | 0.0001 | 0.357 |
| 118 | 14.57 | 0.1928 | 0.4473 | 0.8741 | 0.0001 | 0.356 |
| 119 | 14.70 | 0.1091 | 0.2959 | 0.5967 | 0.0000 | 0.538 |
| 120 | 14.74 | 0.1071 | 0.2724 | 0.5431 | 0.0000 | 0.584 |
| 121 | 14.87 | 0.1560 | 0.3677 | 0.7218 | 0.0001 | 0.433 |
| 122 | 14.98 | 0.1477 | 0.3308 | 0.6425 | 0.0002 | 0.481 |
| 123 | 15.11 | 0.1335 | 0.3067 | 0.6002 | 0.0001 | 0.519 |
| 124 | 15.23 | 0.1135 | 0.2781 | 0.5506 | 0.0000 | 0.572 |
| 125 | 15.29 | 0.1145 | 0.2824 | 0.5598 | 0.0000 | 0.564 |
| 126 | 15.67 | 0.0789 | 0.2321 | 0.4721 | 0.0000 | 0.686 |
| 127 | 17.79 | 0.1250 | 0.3012 | 0.5873 | 0.0000 | 0.528 |
| 128 | 17.88 | 0.1418 | 0.3444 | 0.6724 | 0.0108 | 0.448 |
| 129 | 17.92 | 0.1623 | 0.3480 | 0.6609 | 0.0101 | 0.444 |
| 130 | 18.00 | 0.1332 | 0.2920 | 0.5575 | 0.0270 | 0.499 |
| 131 | 18.15 | 0.1341 | 0.2964 | 0.5681 | 0.0140 | 0.513 |
| 132 | 18.23 | 0.1359 | 0.3145 | 0.6087 | 0.0139 | 0.485 |
| 133 | 18.32 | 0.1354 | 0.2900 | 0.5515 | 0.0106 | 0.529 |
| 134 | 18.49 | 0.1363 | 0.2963 | 0.5652 | 0.0045 | 0.529 |
| 135 | 18.77 | 0.1439 | 0.3262 | 0.6265 | 0.0259 | 0.452 |
| 136 | 18.85 | 0.0762 | 0.1573 | 0.2963 | 0.0181 | 0.907 |
| 137 | 18.90 | 0.0976 | 0.2093 | 0.3975 | 0.0293 | 0.667 |
| 138 | 19.31 | 0.0928 | 0.1906 | 0.3578 | 0.0067 | 0.807 |
| 139 | 19.33 | 0.0874 | 0.1566 | 0.2863 | 0.0003 | 1.01 |
| 140 | 19.34 | 0.0855 | 0.1510 | 0.2754 | 0.0001 | 1.05 |
| 141 | 19.62 | 0.0692 | 0.1416 | 0.2657 | 0.0115 | 1.04 |
| 142 | 19.64 | 0.0675 | 0.1318 | 0.2449 | 0.0041 | 1.17 |
| 143 | 19.71 | 0.0680 | 0.1474 | 0.2799 | 0.0036 | 1.05 |
| 144 | 19.84 | 0.0815 | 0.1860 | 0.3558 | 0.0046 | 0.835 |
| 145 | 19.86 | 0.0651 | 0.1474 | 0.2817 | 0.0019 | 1.07 |
| 146 | 19.92 | 0.0670 | 0.1400 | 0.2635 | 0.0044 | 1.10 |
| 147 | 19.99 | 0.0702 | 0.1532 | 0.2903 | 0.0145 | 0.949 |
| 148 | 20.33 | 0.0724 | 0.1565 | 0.2959 | 0.0271 | 0.867 |
| 149 | 20.33 | 0.0745 | 0.1551 | 0.2911 | 0.0157 | 0.932 |
| 150 | 20.79 | 0.0998 | 0.2023 | 0.3777 | 0.0056 | 0.766 |

Over the whole mesh at 300 K, with the branches numbered by frequency and the means weighted by heat capacity:

| Branch | Mean THz | Heat capacity (kJ/(m³ K)) | Mean speed (km/s) | Mean width (THz) | Particle conductivity (mW/(m K)) |
| --- | --- | --- | --- | --- | --- |
| 1 | 0.86 | 19.9 | 1.272 | 0.1207 | 49.7 |
| 2 | 0.99 | 19.9 | 1.310 | 0.1271 | 56.4 |
| 3 | 1.18 | 19.9 | 0.927 | 0.1289 | 20.6 |
| 4 | 1.30 | 20.1 | 0.858 | 0.1264 | 15.6 |
| 5 | 1.52 | 20.1 | 0.758 | 0.1030 | 13.9 |
| 6 | 1.61 | 20.1 | 0.643 | 0.1055 | 6.4 |
| 7 | 1.73 | 20.0 | 0.765 | 0.1298 | 7.3 |
| 8 | 1.81 | 20.0 | 0.639 | 0.1520 | 4.4 |
| 9 | 1.91 | 20.0 | 0.697 | 0.1603 | 5.3 |
| 10 | 1.97 | 20.0 | 0.546 | 0.1834 | 2.4 |
| 11 | 2.08 | 20.0 | 0.711 | 0.2205 | 3.7 |
| 12 | 2.15 | 20.0 | 0.644 | 0.2096 | 3.0 |
| 13 | 2.25 | 20.0 | 0.624 | 0.2095 | 2.8 |
| 14 | 2.34 | 19.9 | 0.698 | 0.2031 | 3.2 |
| 15 | 2.43 | 19.9 | 0.798 | 0.1878 | 4.6 |
| 16 | 2.50 | 19.9 | 0.625 | 0.1833 | 3.3 |
| 17 | 2.61 | 19.9 | 0.753 | 0.1842 | 4.5 |
| 18 | 2.68 | 19.9 | 0.589 | 0.1939 | 2.5 |
| 19 | 2.78 | 19.8 | 0.681 | 0.1997 | 3.4 |
| 20 | 2.85 | 19.8 | 0.630 | 0.2039 | 3.2 |
| 21 | 2.95 | 19.8 | 0.430 | 0.2118 | 1.2 |
| 22 | 3.00 | 19.8 | 0.480 | 0.2198 | 1.7 |
| 23 | 3.08 | 19.8 | 0.351 | 0.2517 | 0.7 |
| 24 | 3.13 | 19.8 | 0.381 | 0.2524 | 0.8 |
| 25 | 3.19 | 19.7 | 0.438 | 0.2386 | 1.1 |
| 26 | 3.25 | 19.7 | 0.518 | 0.2461 | 1.6 |
| 27 | 3.32 | 19.7 | 0.436 | 0.2444 | 1.1 |
| 28 | 3.38 | 19.7 | 0.383 | 0.2467 | 0.8 |
| 29 | 3.46 | 19.7 | 0.454 | 0.2249 | 1.3 |
| 30 | 3.50 | 19.7 | 0.468 | 0.2280 | 1.4 |
| 31 | 3.58 | 19.6 | 0.493 | 0.2594 | 1.3 |
| 32 | 3.64 | 19.6 | 0.445 | 0.2560 | 1.0 |
| 33 | 3.79 | 19.6 | 0.570 | 0.3302 | 1.4 |
| 34 | 3.86 | 19.5 | 0.515 | 0.3290 | 1.2 |
| 35 | 3.96 | 19.5 | 0.537 | 0.3313 | 1.2 |
| 36 | 4.02 | 19.5 | 0.541 | 0.3280 | 1.2 |
| 37 | 4.10 | 19.5 | 0.431 | 0.3515 | 0.7 |
| 38 | 4.14 | 19.4 | 0.438 | 0.3375 | 0.8 |
| 39 | 4.23 | 19.4 | 0.386 | 0.3121 | 0.6 |
| 40 | 4.29 | 19.4 | 0.361 | 0.2994 | 0.7 |
| 41 | 4.36 | 19.4 | 0.447 | 0.3340 | 0.8 |
| 42 | 4.42 | 19.4 | 0.473 | 0.3351 | 0.9 |
| 43 | 4.58 | 19.3 | 0.424 | 0.3423 | 0.7 |
| 44 | 4.64 | 19.3 | 0.509 | 0.4101 | 0.8 |
| 45 | 4.82 | 19.2 | 0.326 | 0.3866 | 0.4 |
| 46 | 4.87 | 19.2 | 0.250 | 0.3591 | 0.2 |
| 47 | 5.00 | 19.1 | 0.356 | 0.4616 | 0.4 |
| 48 | 5.04 | 19.1 | 0.339 | 0.4564 | 0.3 |
| 49 | 5.74 | 18.8 | 0.362 | 0.4305 | 0.4 |
| 50 | 5.82 | 18.8 | 0.409 | 0.4405 | 0.5 |
| 51 | 6.03 | 18.7 | 0.585 | 0.3639 | 1.2 |
| 52 | 6.10 | 18.6 | 0.651 | 0.3401 | 1.6 |
| 53 | 6.23 | 18.6 | 0.434 | 0.3094 | 0.8 |
| 54 | 6.29 | 18.5 | 0.406 | 0.3291 | 0.6 |
| 55 | 6.36 | 18.5 | 0.238 | 0.3405 | 0.2 |
| 56 | 6.40 | 18.5 | 0.271 | 0.3317 | 0.3 |
| 57 | 6.46 | 18.5 | 0.343 | 0.3379 | 0.4 |
| 58 | 6.50 | 18.4 | 0.339 | 0.3338 | 0.4 |
| 59 | 6.58 | 18.4 | 0.383 | 0.3229 | 0.6 |
| 60 | 6.63 | 18.4 | 0.294 | 0.3323 | 0.4 |
| 61 | 6.67 | 18.4 | 0.272 | 0.3348 | 0.3 |
| 62 | 6.73 | 18.3 | 0.327 | 0.3388 | 0.4 |
| 63 | 6.81 | 18.3 | 0.351 | 0.3484 | 0.5 |
| 64 | 6.86 | 18.3 | 0.384 | 0.3075 | 0.5 |
| 65 | 6.96 | 18.2 | 0.591 | 0.3650 | 1.2 |
| 66 | 7.05 | 18.2 | 0.568 | 0.3878 | 1.0 |
| 67 | 7.15 | 18.1 | 0.515 | 0.4101 | 0.9 |
| 68 | 7.21 | 18.1 | 0.424 | 0.4109 | 0.6 |
| 69 | 7.34 | 18.0 | 0.382 | 0.4012 | 0.4 |
| 70 | 7.39 | 18.0 | 0.412 | 0.3897 | 0.5 |
| 71 | 7.44 | 17.9 | 0.344 | 0.3969 | 0.4 |
| 72 | 7.47 | 17.9 | 0.358 | 0.4026 | 0.4 |
| 73 | 7.65 | 17.8 | 0.321 | 0.4325 | 0.3 |
| 74 | 7.70 | 17.8 | 0.385 | 0.4524 | 0.5 |
| 75 | 7.78 | 17.8 | 0.307 | 0.4939 | 0.2 |
| 76 | 7.83 | 17.7 | 0.353 | 0.5359 | 0.3 |
| 77 | 8.35 | 17.4 | 0.164 | 0.4939 | 0.1 |
| 78 | 8.37 | 17.4 | 0.149 | 0.5089 | 0.1 |
| 79 | 9.43 | 16.7 | 0.299 | 0.1875 | 0.5 |
| 80 | 9.47 | 16.7 | 0.253 | 0.1829 | 0.4 |
| 81 | 9.54 | 16.7 | 0.277 | 0.1663 | 0.6 |
| 82 | 9.57 | 16.7 | 0.253 | 0.1604 | 0.5 |
| 83 | 9.64 | 16.6 | 0.333 | 0.1824 | 0.7 |
| 84 | 9.68 | 16.6 | 0.348 | 0.1838 | 0.8 |
| 85 | 9.78 | 16.5 | 0.355 | 0.1954 | 0.7 |
| 86 | 9.82 | 16.5 | 0.342 | 0.1974 | 0.7 |
| 87 | 9.94 | 16.4 | 0.273 | 0.1862 | 0.4 |
| 88 | 9.98 | 16.4 | 0.231 | 0.1794 | 0.4 |
| 89 | 10.15 | 16.3 | 0.231 | 0.1691 | 0.4 |
| 90 | 10.18 | 16.2 | 0.243 | 0.1743 | 0.4 |
| 91 | 10.37 | 16.1 | 0.264 | 0.2412 | 0.4 |
| 92 | 10.42 | 16.1 | 0.398 | 0.2379 | 0.8 |
| 93 | 10.49 | 16.0 | 0.384 | 0.2526 | 0.6 |
| 94 | 10.52 | 16.0 | 0.399 | 0.2574 | 0.6 |
| 95 | 10.62 | 15.9 | 0.431 | 0.2534 | 1.2 |
| 96 | 10.66 | 15.9 | 0.510 | 0.2408 | 1.8 |
| 97 | 10.92 | 15.7 | 0.427 | 0.2599 | 0.8 |
| 98 | 10.97 | 15.7 | 0.464 | 0.2278 | 1.2 |
| 99 | 11.04 | 15.7 | 0.389 | 0.1857 | 1.1 |
| 100 | 11.07 | 15.6 | 0.397 | 0.2019 | 0.9 |
| 101 | 11.17 | 15.6 | 0.426 | 0.2828 | 0.7 |
| 102 | 11.21 | 15.5 | 0.369 | 0.3077 | 0.5 |
| 103 | 11.30 | 15.5 | 0.462 | 0.3418 | 0.7 |
| 104 | 11.36 | 15.4 | 0.451 | 0.3408 | 0.6 |
| 105 | 11.47 | 15.4 | 0.344 | 0.3139 | 0.4 |
| 106 | 11.53 | 15.3 | 0.315 | 0.3444 | 0.3 |
| 107 | 11.65 | 15.2 | 0.373 | 0.3315 | 0.6 |
| 108 | 11.71 | 15.2 | 0.344 | 0.3344 | 0.4 |
| 109 | 11.87 | 15.1 | 0.328 | 0.2763 | 0.4 |
| 110 | 11.90 | 15.0 | 0.262 | 0.2748 | 0.3 |
| 111 | 11.99 | 15.0 | 0.402 | 0.2535 | 0.7 |
| 112 | 12.05 | 14.9 | 0.434 | 0.2690 | 0.7 |
| 113 | 12.25 | 14.8 | 0.690 | 0.3331 | 1.4 |
| 114 | 12.33 | 14.7 | 0.552 | 0.3129 | 0.9 |
| 115 | 14.51 | 13.1 | 0.323 | 0.3995 | 0.2 |
| 116 | 14.54 | 13.1 | 0.363 | 0.4018 | 0.3 |
| 117 | 14.64 | 13.0 | 0.408 | 0.3760 | 0.4 |
| 118 | 14.68 | 13.0 | 0.490 | 0.3597 | 0.6 |
| 119 | 14.83 | 12.9 | 0.488 | 0.2861 | 0.7 |
| 120 | 14.90 | 12.8 | 0.537 | 0.2750 | 0.9 |
| 121 | 15.01 | 12.7 | 0.556 | 0.2913 | 0.9 |
| 122 | 15.11 | 12.7 | 0.651 | 0.3016 | 1.2 |
| 123 | 15.25 | 12.6 | 0.633 | 0.2830 | 1.2 |
| 124 | 15.33 | 12.5 | 0.494 | 0.2680 | 0.8 |
| 125 | 15.47 | 12.4 | 0.670 | 0.2801 | 1.2 |
| 126 | 15.62 | 12.3 | 0.794 | 0.2921 | 1.6 |
| 127 | 18.00 | 10.5 | 0.319 | 0.3098 | 0.2 |
| 128 | 18.03 | 10.5 | 0.355 | 0.3248 | 0.3 |
| 129 | 18.11 | 10.5 | 0.380 | 0.3222 | 0.3 |
| 130 | 18.15 | 10.4 | 0.377 | 0.3057 | 0.3 |
| 131 | 18.26 | 10.4 | 0.416 | 0.3092 | 0.4 |
| 132 | 18.30 | 10.3 | 0.381 | 0.3088 | 0.4 |
| 133 | 18.56 | 10.1 | 0.484 | 0.2519 | 0.6 |
| 134 | 18.65 | 10.1 | 0.438 | 0.2458 | 0.6 |
| 135 | 18.76 | 10.0 | 0.351 | 0.2612 | 0.3 |
| 136 | 18.84 | 10.0 | 0.436 | 0.2663 | 0.5 |
| 137 | 18.99 | 9.8 | 0.496 | 0.2505 | 0.7 |
| 138 | 19.10 | 9.8 | 0.672 | 0.2303 | 1.3 |
| 139 | 19.27 | 9.7 | 0.370 | 0.1694 | 0.7 |
| 140 | 19.32 | 9.6 | 0.334 | 0.1590 | 0.6 |
| 141 | 19.46 | 9.5 | 0.475 | 0.1557 | 1.1 |
| 142 | 19.50 | 9.5 | 0.609 | 0.1638 | 1.5 |
| 143 | 19.65 | 9.4 | 0.676 | 0.1792 | 1.8 |
| 144 | 19.71 | 9.3 | 0.455 | 0.1684 | 0.8 |
| 145 | 19.85 | 9.3 | 0.587 | 0.1855 | 1.3 |
| 146 | 19.92 | 9.2 | 0.750 | 0.1791 | 3.2 |
| 147 | 20.06 | 9.1 | 0.812 | 0.1795 | 2.5 |
| 148 | 20.18 | 9.0 | 0.722 | 0.1680 | 2.2 |
| 149 | 20.47 | 8.8 | 1.041 | 0.2071 | 4.2 |
| 150 | 20.61 | 8.7 | 1.177 | 0.2360 | 3.6 |

The heat capacity comes to 2.45 MJ/(m³ K), and the last column to 0.322 W/(m K). The mean mode moves at 0.47 km/s and has a width of 0.28 THz, against a mean spacing between branches of 21.02/150 = 0.14 THz. Weighted by the particle conductivity, the median speed is 1.32 km/s, the median lifetime 1.3 ps and the median mean free path 1.6 nm.

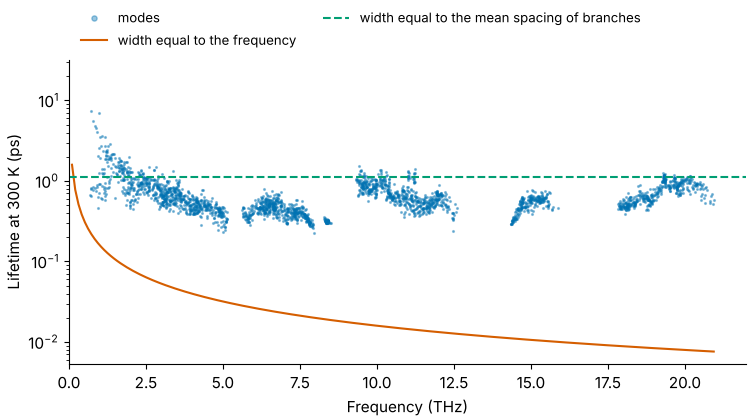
The lifetimes at 300 K of 2,500 modes of S17, picked at random from the mesh's distinct wave vectors. Modes below the dashed line overlap their neighbours, as do some above it where branches crowd. Below the solid line a mode would hardly oscillate, and none of those drawn lies there.

#### The conductivity

Conductivities are in W/(m K). x, y and z are the Cartesian axes in which the conventional cell's unit vectors are a = (1.000, 0.000, −0.006), b = (0.000, 1.000, 0.000), c = (−0.054, 0.000, 0.999).

| T (K) | xx | yy | zz | yz | xz | xy | Mean as particles | Mean between branches | Mean in total | Width ÷ frequency, capped at 100%, mean by heat capacity |
| --- | --- | --- | --- | --- | --- | --- | --- | --- | --- | --- |
| 50 | 2.461 | 2.020 | 1.502 | 0.000 | 0.081 | 0.000 | 1.901 | 0.093 | 1.994 | 1.0% |
| 100 | 1.292 | 1.023 | 0.816 | 0.000 | 0.039 | 0.000 | 0.837 | 0.207 | 1.043 | 2.1% |
| 150 | 1.042 | 0.839 | 0.692 | 0.000 | 0.026 | 0.000 | 0.566 | 0.291 | 0.858 | 3.0% |
| 200 | 0.952 | 0.784 | 0.662 | 0.000 | 0.019 | 0.000 | 0.444 | 0.355 | 0.799 | 3.7% |
| 300 | 0.880 | 0.754 | 0.652 | 0.000 | 0.010 | 0.000 | 0.322 | 0.440 | 0.762 | 5.2% |
| 400 | 0.843 | 0.744 | 0.652 | 0.000 | 0.005 | 0.000 | 0.255 | 0.492 | 0.746 | 6.6% |
| 500 | 0.819 | 0.737 | 0.654 | 0.000 | 0.000 | 0.000 | 0.210 | 0.527 | 0.737 | 8.1% |
| 600 | 0.804 | 0.733 | 0.656 | 0.000 | −0.003 | 0.000 | 0.178 | 0.553 | 0.731 | 9.6% |
| 750 | 0.790 | 0.730 | 0.662 | 0.000 | −0.007 | 0.000 | 0.145 | 0.582 | 0.727 | 11.9% |
| 900 | 0.782 | 0.730 | 0.670 | 0.000 | −0.010 | 0.000 | 0.122 | 0.605 | 0.728 | 14.2% |

At 300 K the principal values are 0.652, 0.754 and 0.880, and the terms between branches give 58% of the mean. From 300 to 600 K the mean goes as T to the power −0.06, where particles with a classical heat capacity would give −1. The value at 50 K hangs on few modes, and is the least sure.

With the heat capacity C, the mean conductivity gives the diffusivity κ/C, which sets how fast a change of temperature spreads, and the effusivity √(κC), which sets how much heat a surface takes up.

| T (K) | κ (W/(m K)) | C (MJ/(m³ K)) | Diffusivity (mm²/s) | Effusivity (W √s/(m² K)) |
| --- | --- | --- | --- | --- |
| 100 | 1.04 | 1.18 | 0.881 | 1110 |
| 300 | 0.762 | 2.45 | 0.311 | 1370 |
| 600 | 0.731 | 2.85 | 0.257 | 1440 |

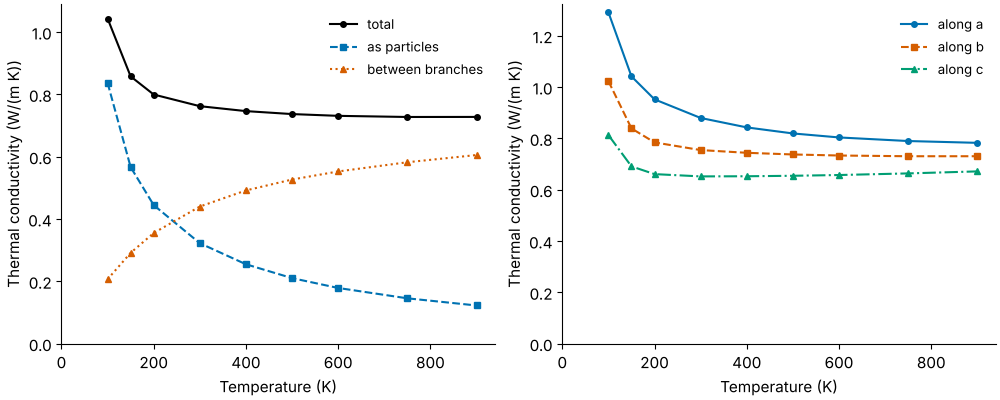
The lattice's thermal conductivity of S17, from the first run (on a mesh, with Lorentzian lines), as the mean over directions with its two parts (left), and in total along the conventional cell's axes (right).

#### Which phonons carry it

| Frequency (THz) | Particle conductivity at 300 K (mW/(m K)) |
| --- | --- |
| 0.00 to 1.05 | 110.5 |
| 1.05 to 2.09 | 75.6 |
| 2.09 to 3.14 | 34.1 |
| 3.14 to 4.19 | 16.0 |
| 4.19 to 5.23 | 6.1 |
| 5.23 to 6.28 | 4.5 |
| 6.28 to 7.33 | 8.5 |
| 7.33 to 8.38 | 2.9 |
| 8.38 to 9.42 | 0.5 |
| 9.42 to 10.47 | 7.8 |
| 10.47 to 11.52 | 10.6 |
| 11.52 to 12.56 | 5.5 |
| 12.56 to 13.61 | 0.1 |
| 13.61 to 14.66 | 0.8 |
| 14.66 to 15.70 | 8.6 |
| 15.70 to 16.75 | 0.7 |
| 16.75 to 17.80 | 0.0 |
| 17.80 to 18.84 | 3.7 |
| 18.84 to 19.89 | 9.7 |
| 19.89 to 20.94 | 15.9 |

| Mean free path up to (nm) | Share of the particle conductivity |
| --- | --- |
| 0.12 | 0.6% |
| 0.24 | 5.5% |
| 0.48 | 19.8% |
| 0.96 | 37.3% |
| 1.9 | 52.7% |
| 3.9 | 60.9% |
| 7.7 | 68.6% |
| 15 | 82.8% |

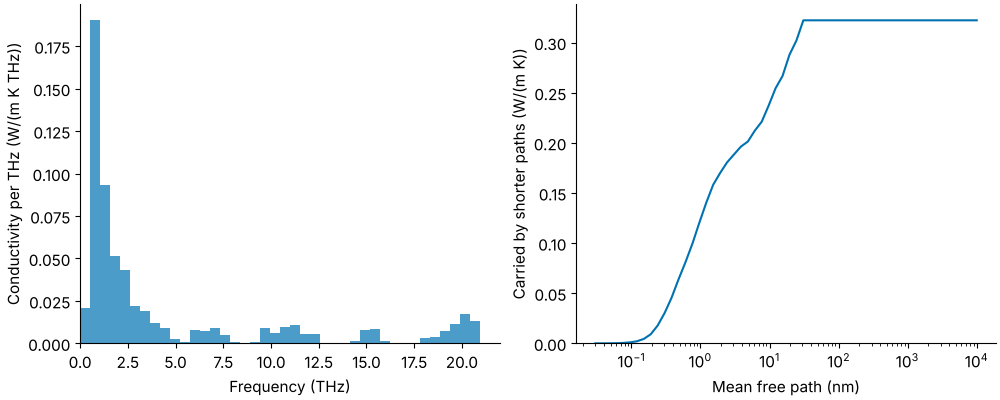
Which phonons of S17 carry the particle part of the conductivity at 300 K, by frequency (left) and accumulated over mean free path (right). Half of it comes from under 1.6 THz, and half from paths shorter than 1.6 nm.

Walls a distance L apart add a rate of about v/L to each mode. This is the mean conductivity with them, taking the terms between branches as unchanged, beside that of an isotopically pure crystal.

| T (K) | Large crystal | L = 10 nm | L = 30 nm | L = 100 nm | L = 1,000 nm | No isotopes |
| --- | --- | --- | --- | --- | --- | --- |
| 100 | 1.04 | 0.589 | 0.739 | 0.887 | 1.02 | 1.05 |
| 300 | 0.762 | 0.675 | 0.717 | 0.745 | 0.760 | 0.764 |
| 600 | 0.731 | 0.701 | 0.718 | 0.726 | 0.731 | 0.732 |

#### Convergence

At 300 K, as means over directions in W/(m K):

| Run | Wave vectors | Range of the constants (Å) | As particles | Between branches | Total |
| --- | --- | --- | --- | --- | --- |
| Main | 96 | 5.03 | 0.322 | 0.440 | 0.762 |
| Coarser mesh | 36 | 5.03 | 0.239 | 0.460 | 0.699 |
| Coarser mesh and shorter range | 36 | 4.13 | 0.247 | 0.461 | 0.708 |

The runs' differences give an error bar on the mean at 300 K. Where the finer mesh gives more, what a mesh misses is taken to go as its spacing.

| Source | Arithmetic | Change (W/(m K)) |
| --- | --- | --- |
| Mesh, carried on to an endless one | (0.762 − 0.699)/(∛(96/36) − 1) | 0.163 |
| Range of the constants | 0.708 − 0.699 | 0.009 |

The root of the sum of their squares is 0.163 W/(m K).

A finite mesh misses the longest sound waves, and relaxation times treat collisions that keep the crystal momentum as if they resisted the flow. Both tend to make the value too low, and leaving out four-phonon scattering and defects makes it too high.

### The polymorph's values

At 300 K the mean is 0.76 ± 0.16 W/(m K). That bar is the mean's alone, and covers the mesh and the range of the third-order constants, but those constants weren't tested against DFT for S17. It doesn't cover the harmonic supercell's size, four-phonon scattering, the shift of frequencies with temperature or defects, which may matter more.

At 300 K S17 conducts 0.879, 0.754 and 0.652 W/(m K) along its conventional axes a, b and c. Half of its particle part comes from mean free paths under 1.6 nm, and grains of 30 nm would bring the mean down to 0.717 W/(m K).

A screw axis or glide plane pairs bands on the zone's faces. Where the mesh has points there, their heat can be counted as coherence, so that share may be too high and the particle part too low. The total is hardly affected, but the figures for grains and free paths rest on the particle part. In S17 45% of the rms force at 600 K isn't harmonic, so its values at that temperature and above are rough. For K in S17 50% of the rms force isn't harmonic at 300 K, so that element's motion is rough from there. No separate long-range electric term is added to the phonons, so the splitting of longitudinal from transverse optical modes is missing at Γ and rough near it. The values are for a perfect crystal, and assume that the phase survives at each temperature.



## Powder patterns and thermal motion of polymorph S17

DFT here is VASP in r²SCAN+rVV10.

The phonons here are calculated in the learned interatomic potential that was used for the structure search.

A powder pattern is how a laboratory would recognise the phase. The lines' places follow from the cell by Bragg's law, λ = 2d sin θ, and their strengths from the structure factor F = Σ f·exp(−2π² g·U·g)·exp(2πi g·r), summed over the atoms. Here g is the reciprocal vector of length 1/d, r an atom's place, U its tensor of mean square displacements, and f its scattering strength. For X-rays f starts at the atomic number and falls with sin θ/λ, and for neutrons it's a fixed length, which doesn't grow with the atomic number. Both come from standard tables for neutral, natural atoms. The wavelength is set to λ = 1.5406 Å (copper Kα₁) throughout.

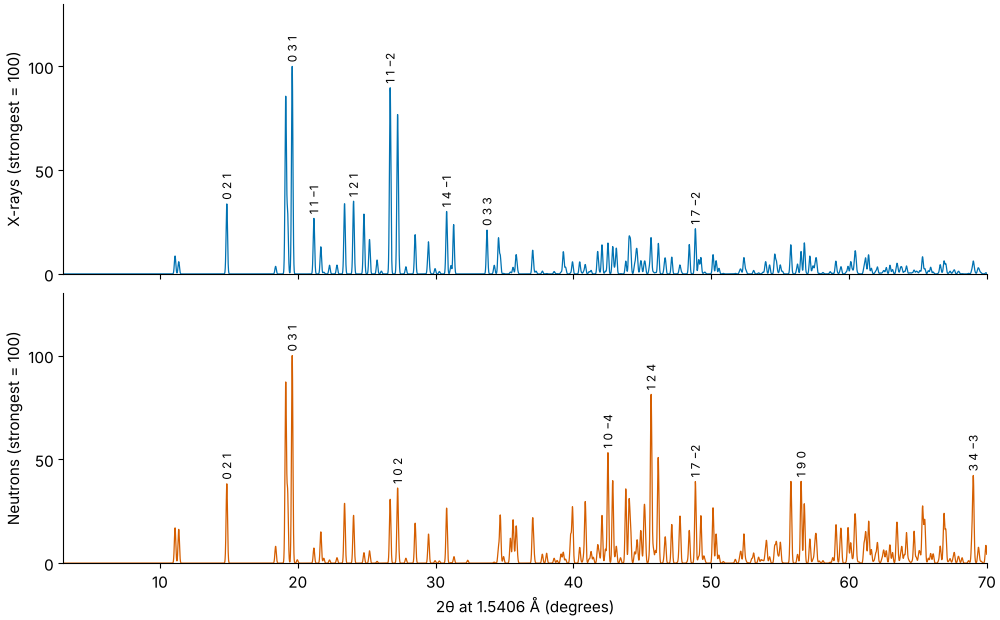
The calculated powder pattern of S17, for X-rays (top) and neutrons (bottom). Lines are given a full width of 0.12°, and some strong peaks are labelled, in the conventional cell of S17, by the reflection that adds the most at their top.

### Polymorph S17

DFT's static cell, in P2_1/c, has a = 4.823, b = 15.356 and c = 9.141 Å, with α = 90.0°, β = 92.8° and γ = 90.0°. The thermal strain comes from the learned potential's phonons in twelve strained cells. To first order it is the elastic compliance times Σ E·γ/V, where E is a mode's energy with its zero-point part, γ its Grüneisen tensor and V the volume. At 300 K that gives 0.01%, 1.31% and 1.52% along a, b and c. The cell then has a = 4.824, b = 15.557 and c = 9.280 Å, with α = 90.0°, β = 92.5° and γ = 90.0°, which is 2.9% larger in volume. The fractional coordinates are left as DFT's.

#### Thermal motion

An atom of mass m has U = Σ E·e·e*/(m·ω²), averaged over the mesh's wave vectors and summed over the branches, where E is a mode's energy with its zero-point part and e the atom's part of its eigenvector. These come from the learned potential's harmonic phonons, on a mesh of 12×6×4. A finite mesh misses a little of the longest waves' motion. At 300 K the distinct sites have the following, in Å², with B = 8π²U for the mean.

| Element and Wyckoff letter | x | y | z | Least U | Middle | Greatest | Mean U | B |
| --- | --- | --- | --- | --- | --- | --- | --- | --- |
| F e | 0.8831 | 0.5780 | 0.9927 | 0.0109 | 0.0235 | 0.0423 | 0.0256 | 2.02 |
| F e | 0.4102 | 0.1955 | 0.6291 | 0.0104 | 0.0173 | 0.0183 | 0.0153 | 1.21 |
| F e | 0.3530 | 0.2089 | 0.9187 | 0.0112 | 0.0135 | 0.0366 | 0.0205 | 1.62 |
| F e | 0.1568 | 0.6002 | 0.5649 | 0.0103 | 0.0191 | 0.0221 | 0.0172 | 1.36 |
| F e | 0.2940 | 0.4416 | 0.5819 | 0.0085 | 0.0208 | 0.0271 | 0.0188 | 1.48 |
| F e | 0.0316 | 0.1806 | 0.2783 | 0.0092 | 0.0266 | 0.0300 | 0.0219 | 1.73 |
| F e | 0.1727 | 0.9849 | 0.8311 | 0.0137 | 0.0185 | 0.0214 | 0.0179 | 1.41 |
| F e | 0.5056 | 0.1335 | 0.3675 | 0.0096 | 0.0183 | 0.0347 | 0.0209 | 1.65 |
| F e | 0.0893 | 0.7292 | 0.9659 | 0.0095 | 0.0202 | 0.0452 | 0.0250 | 1.97 |
| K e | 0.6739 | 0.4526 | 0.1663 | 0.0188 | 0.0207 | 0.0491 | 0.0295 | 2.33 |
| Ca e | 0.3725 | 0.8334 | 0.8698 | 0.0090 | 0.0111 | 0.0130 | 0.0110 | 0.87 |
| Ge e | 0.7877 | 0.8143 | 0.5453 | 0.0088 | 0.0090 | 0.0119 | 0.0099 | 0.78 |
| Ge a | 0.0000 | 0.0000 | 0.0000 | 0.0078 | 0.0085 | 0.0168 | 0.0110 | 0.87 |

| T (K) | Mean U of F | Mean U of K | Mean U of Ca | Mean U of Ge |
| --- | --- | --- | --- | --- |
| 0 | 0.0044 | 0.0047 | 0.0024 | 0.0016 |
| 100 | 0.0082 | 0.0107 | 0.0044 | 0.0038 |
| 200 | 0.0141 | 0.0200 | 0.0076 | 0.0070 |
| 300 | 0.0203 | 0.0295 | 0.0110 | 0.0103 |
| 400 | 0.0267 | 0.0392 | 0.0145 | 0.0136 |
| 600 | 0.0397 | 0.0586 | 0.0216 | 0.0203 |
| 900 | 0.0592 | 0.0877 | 0.0322 | 0.0304 |

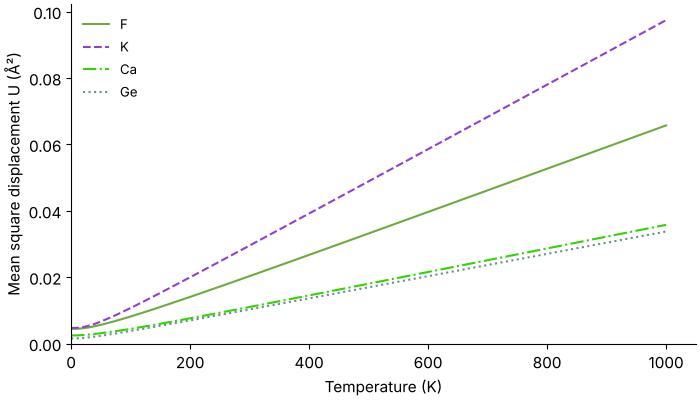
The harmonic mean square displacement along one direction in S17, averaged over directions and over each element's atoms. What remains at 0 K is zero-point motion.

#### The strongest X-ray line, worked through

For 0 3 1, d = 4.5258 Å, so 2θ = 19.60° and sin θ/λ = 0.1105 per Å. Each element's sum is over its atoms in the calculated cell of 50, and holds their phases and thermal factors.

| Element | f (electrons) | Sum, real part | Imaginary part |
| --- | --- | --- | --- |
| F | 8.16 | 5.994 | 0.000 |
| K | 16.42 | −1.222 | 0.000 |
| Ca | 16.97 | −2.705 | 0.000 |
| Ge | 29.13 | 5.539 | 0.000 |

Adding f times each sum gives |F| = 144.3 electrons. The line's strength is |F|² times the number of equivalent reflections, 4, times the Lorentz and polarisation factor (1 + cos²2θ)/(sin²θ·cos θ) = 66.1. Neutrons have the same form without the factor 1 + cos²2θ.

#### Lines

From 2θ = 3.1° to 70°, 223 distinct reflections reach 1% of the strongest for X-rays or for neutrons. These are the 150 strongest. Reflections that overlap are listed apart.

| h k l | d (Å) | 2θ (°) | Equivalents | X-ray F (electrons) | X-ray strength (strongest = 100) | Neutron F (fm) | Neutron strength (strongest = 100) |
| --- | --- | --- | --- | --- | --- | --- | --- |
| 0 1 1 | 7.9643 | 11.10 | 4 | 23.8 | 8.6 | 14.6 | 17.0 |
| 0 2 0 | 7.7783 | 11.37 | 2 | 28.5 | 5.9 | 20.7 | 16.3 |
| 0 2 1 | 5.9590 | 14.85 | 4 | 63.1 | 33.7 | 29.2 | 38.2 |
| 1 0 0 | 4.8191 | 18.40 | 2 | 36.6 | 3.7 | 23.5 | 8.1 |
| 0 0 2 | 4.6358 | 19.13 | 2 | 183.3 | 84.8 | 79.6 | 86.3 |
| 1 1 0 | 4.6033 | 19.27 | 4 | 76.2 | 28.9 | 35.3 | 33.6 |
| 0 3 1 | 4.5258 | 19.60 | 4 | 144.3 | 100.0 | 62.0 | 100.0 |
| 1 1 −1 | 4.1925 | 21.17 | 4 | 80.9 | 26.8 | 18.1 | 7.3 |
| 1 2 0 | 4.0966 | 21.68 | 4 | 58.0 | 13.1 | 26.6 | 15.1 |
| 0 2 2 | 3.9822 | 22.31 | 4 | 33.9 | 4.2 | 8.7 | 1.5 |
| 0 4 0 | 3.8891 | 22.85 | 2 | 49.4 | 4.3 | 16.5 | 2.6 |
| 1 2 −1 | 3.7990 | 23.40 | 4 | 101.0 | 33.9 | 39.5 | 28.8 |
| 1 2 1 | 3.6973 | 24.05 | 4 | 105.7 | 35.0 | 36.3 | 23.0 |
| 0 4 1 | 3.5864 | 24.81 | 4 | 99.0 | 28.8 | 17.5 | 5.0 |
| 1 3 0 | 3.5301 | 25.21 | 4 | 76.4 | 16.6 | 19.3 | 5.9 |
| 0 3 2 | 3.4561 | 25.76 | 4 | 49.7 | 6.7 | 7.5 | 0.9 |
| 1 1 −2 | 3.3359 | 26.70 | 4 | 138.4 | 48.2 | 36.4 | 18.9 |
| 1 3 −1 | 3.3343 | 26.71 | 4 | 129.8 | 42.3 | 29.1 | 12.1 |
| 1 0 2 | 3.2712 | 27.24 | 2 | 236.4 | 67.4 | 67.6 | 31.4 |
| 1 3 1 | 3.2649 | 27.29 | 4 | 79.6 | 15.2 | 23.7 | 7.7 |
| 1 1 2 | 3.2011 | 27.85 | 4 | 38.8 | 3.5 | 13.4 | 2.4 |
| 1 2 −2 | 3.1272 | 28.52 | 4 | 93.0 | 18.9 | 39.1 | 19.3 |
| 1 4 0 | 3.0265 | 29.49 | 4 | 81.2 | 13.4 | 34.4 | 14.0 |
| 1 4 −1 | 2.9004 | 30.80 | 4 | 127.4 | 30.1 | 49.3 | 26.5 |
| 0 2 3 | 2.8721 | 31.11 | 4 | 47.0 | 4.0 | 5.0 | 0.3 |
| 1 4 1 | 2.8544 | 31.31 | 4 | 112.9 | 22.8 | 0.8 | 0.0 |
| 1 3 −2 | 2.8523 | 31.34 | 4 | 24.5 | 1.1 | 17.2 | 3.1 |
| 0 3 3 | 2.6548 | 33.73 | 4 | 117.7 | 21.1 | 0.4 | 0.0 |
| 0 6 0 | 2.5928 | 34.57 | 2 | 153.7 | 17.1 | 41.1 | 7.4 |
| 0 5 2 | 2.5834 | 34.70 | 4 | 77.0 | 8.5 | 51.2 | 22.9 |
| 1 4 −2 | 2.5663 | 34.93 | 4 | 13.8 | 0.3 | 19.1 | 3.2 |
| 1 5 −1 | 2.5313 | 35.43 | 4 | 25.8 | 0.9 | 37.7 | 12.0 |
| 1 1 3 | 2.5183 | 35.62 | 4 | 48.5 | 3.2 | 49.5 | 20.4 |
| 1 4 2 | 2.5034 | 35.84 | 4 | 76.9 | 7.9 | 40.5 | 13.5 |
| 1 5 1 | 2.5006 | 35.88 | 4 | 32.9 | 1.4 | 24.9 | 5.1 |
| 1 2 3 | 2.4248 | 37.04 | 4 | 94.3 | 11.0 | 51.2 | 20.3 |
| 0 4 3 | 2.4196 | 37.13 | 4 | 33.5 | 1.4 | 26.7 | 5.5 |
| 2 1 0 | 2.3812 | 37.75 | 4 | 34.0 | 1.4 | 24.0 | 4.3 |
| 1 3 −3 | 2.3626 | 38.06 | 4 | 13.8 | 0.2 | 25.4 | 4.8 |
| 2 2 0 | 2.3016 | 39.11 | 4 | 26.6 | 0.8 | 23.6 | 3.9 |
| 0 1 4 | 2.2926 | 39.27 | 4 | 93.2 | 9.5 | 27.2 | 5.2 |
| 0 6 2 | 2.2629 | 39.80 | 4 | 20.1 | 0.4 | 43.9 | 13.1 |
| 2 2 −1 | 2.2557 | 39.94 | 4 | 71.5 | 5.4 | 60.2 | 24.6 |
| 1 6 −1 | 2.2276 | 40.46 | 4 | 75.3 | 5.8 | 33.8 | 7.5 |
| 1 6 1 | 2.2066 | 40.86 | 4 | 66.9 | 4.5 | 67.4 | 29.5 |
| 2 3 0 | 2.1852 | 41.28 | 4 | 41.7 | 1.7 | 29.5 | 5.6 |
| 0 7 1 | 2.1611 | 41.76 | 4 | 106.0 | 10.7 | 36.7 | 8.4 |
| 2 1 −2 | 2.1558 | 41.87 | 4 | 34.5 | 1.1 | 27.1 | 4.6 |
| 2 3 −1 | 2.1457 | 42.08 | 4 | 122.4 | 14.0 | 61.1 | 23.0 |
| 1 4 3 | 2.1336 | 42.33 | 4 | 37.9 | 1.3 | 33.0 | 6.7 |
| 1 0 −4 | 2.1250 | 42.51 | 2 | 180.4 | 14.9 | 132.6 | 53.2 |
| 2 3 1 | 2.1086 | 42.85 | 4 | 118.8 | 12.7 | 81.0 | 39.2 |
| 2 2 −2 | 2.0962 | 43.12 | 4 | 117.3 | 12.2 | 36.7 | 7.9 |
| 1 6 −2 | 2.0651 | 43.80 | 4 | 84.9 | 6.2 | 79.0 | 35.8 |
| 1 0 4 | 2.0545 | 44.04 | 2 | 194.5 | 16.0 | 100.4 | 28.7 |
| 1 2 −4 | 2.0498 | 44.15 | 4 | 131.1 | 14.5 | 55.2 | 17.3 |
| 1 1 4 | 2.0368 | 44.44 | 4 | 71.4 | 4.2 | 30.3 | 5.2 |
| 1 6 2 | 2.0319 | 44.56 | 4 | 100.8 | 8.4 | 21.7 | 2.6 |
| 2 2 2 | 2.0285 | 44.63 | 4 | 100.0 | 8.2 | 43.3 | 10.4 |
| 1 7 0 | 2.0181 | 44.88 | 4 | 57.5 | 2.7 | 43.4 | 10.4 |
| 2 4 −1 | 2.0157 | 44.93 | 4 | 68.4 | 3.8 | 35.2 | 6.8 |
| 2 3 −2 | 2.0071 | 45.14 | 4 | 70.3 | 4.0 | 62.9 | 21.6 |
| 0 7 2 | 2.0040 | 45.21 | 4 | 72.9 | 4.2 | 52.0 | 14.7 |
| 1 2 4 | 1.9864 | 45.63 | 4 | 144.9 | 16.4 | 108.7 | 63.2 |
| 2 4 1 | 1.9848 | 45.67 | 4 | 37.5 | 1.1 | 61.0 | 19.9 |
| 1 7 −1 | 1.9794 | 45.80 | 4 | 34.7 | 0.9 | 35.1 | 6.6 |
| 1 5 3 | 1.9731 | 45.96 | 4 | 30.6 | 0.7 | 33.7 | 6.0 |
| 1 3 −4 | 1.9663 | 46.13 | 4 | 51.0 | 2.0 | 60.2 | 19.0 |
| 1 7 1 | 1.9646 | 46.17 | 4 | 132.1 | 13.3 | 82.7 | 35.9 |
| 0 8 0 | 1.9446 | 46.67 | 2 | 133.0 | 6.6 | 67.2 | 11.6 |
| 2 1 −3 | 1.9264 | 47.14 | 4 | 105.7 | 8.1 | 60.6 | 18.6 |
| 2 5 0 | 1.9051 | 47.70 | 4 | 55.9 | 2.2 | 41.0 | 8.3 |
| 0 8 1 | 1.9032 | 47.75 | 4 | 61.1 | 2.6 | 58.4 | 16.9 |
| 2 5 −1 | 1.8787 | 48.41 | 4 | 144.1 | 14.2 | 57.0 | 15.7 |
| 1 7 −2 | 1.8627 | 48.85 | 4 | 180.1 | 21.7 | 90.3 | 38.9 |
| 1 6 −3 | 1.8547 | 49.08 | 4 | 74.4 | 3.7 | 20.9 | 2.1 |
| 2 5 1 | 1.8536 | 49.11 | 4 | 72.3 | 3.4 | 15.2 | 1.1 |
| 2 4 2 | 1.8487 | 49.25 | 4 | 105.3 | 7.3 | 67.0 | 21.1 |
| 0 1 5 | 1.8413 | 49.46 | 4 | 23.3 | 0.4 | 26.4 | 3.3 |
| 2 3 −3 | 1.8181 | 50.14 | 4 | 119.5 | 9.0 | 72.7 | 24.1 |
| 2 2 3 | 1.8106 | 50.36 | 4 | 101.2 | 6.4 | 55.7 | 14.0 |
| 2 3 3 | 1.7522 | 52.16 | 4 | 55.9 | 1.8 | 34.0 | 4.9 |
| 0 3 5 | 1.7460 | 52.36 | 4 | 80.2 | 3.7 | 39.7 | 6.7 |
| 1 1 −5 | 1.7451 | 52.39 | 4 | 87.4 | 4.4 | 42.4 | 7.6 |
| 2 6 1 | 1.7239 | 53.08 | 4 | 55.0 | 1.7 | 34.2 | 4.8 |
| 0 9 1 | 1.6992 | 53.91 | 4 | 71.2 | 2.7 | 27.7 | 3.1 |
| 2 1 −4 | 1.6975 | 53.97 | 4 | 89.1 | 4.2 | 29.7 | 3.6 |
| 1 1 5 | 1.6960 | 54.03 | 4 | 11.7 | 0.1 | 44.8 | 8.1 |
| 1 8 −2 | 1.6899 | 54.24 | 4 | 90.9 | 4.4 | 27.7 | 3.1 |
| 2 4 3 | 1.6792 | 54.61 | 4 | 132.4 | 9.1 | 44.6 | 7.9 |
| 1 7 3 | 1.6759 | 54.73 | 4 | 105.5 | 5.7 | 48.1 | 9.2 |
| 2 2 −4 | 1.6680 | 55.01 | 4 | 88.5 | 4.0 | 43.0 | 7.2 |
| 2 6 −2 | 1.6671 | 55.04 | 4 | 16.8 | 0.1 | 28.3 | 3.1 |
| 2 5 −3 | 1.6470 | 55.77 | 4 | 154.9 | 11.9 | 82.0 | 25.8 |
| 0 8 3 | 1.6459 | 55.81 | 4 | 76.8 | 2.9 | 66.2 | 16.8 |
| 2 7 0 | 1.6336 | 56.27 | 4 | 94.5 | 4.3 | 33.2 | 4.2 |
| 1 9 0 | 1.6270 | 56.52 | 4 | 123.6 | 7.3 | 77.3 | 22.5 |
| 2 1 4 | 1.6266 | 56.53 | 4 | 87.0 | 3.6 | 68.0 | 17.4 |
| 2 3 −4 | 1.6220 | 56.71 | 4 | 21.7 | 0.2 | 29.9 | 3.3 |
| 1 3 5 | 1.6207 | 56.76 | 4 | 171.5 | 14.0 | 83.2 | 25.8 |
| 1 6 4 | 1.6102 | 57.16 | 4 | 135.6 | 8.6 | 56.1 | 11.6 |
| 0 7 4 | 1.6042 | 57.40 | 4 | 88.9 | 3.7 | 22.4 | 1.8 |
| 2 7 1 | 1.6009 | 57.52 | 4 | 28.4 | 0.4 | 40.3 | 5.9 |
| 1 9 1 | 1.5986 | 57.62 | 4 | 96.8 | 4.3 | 53.2 | 10.3 |
| 2 4 −4 | 1.5636 | 59.03 | 4 | 52.8 | 1.2 | 32.9 | 3.8 |
| 3 1 1 | 1.5635 | 59.03 | 4 | 87.6 | 3.3 | 43.7 | 6.7 |
| 1 4 5 | 1.5624 | 59.08 | 4 | 70.7 | 2.2 | 51.9 | 9.5 |
| 0 10 0 | 1.5557 | 59.36 | 2 | 73.5 | 1.2 | 60.1 | 6.3 |
| 2 6 −3 | 1.5540 | 59.43 | 4 | 82.7 | 2.9 | 61.0 | 12.9 |
| 1 9 −2 | 1.5422 | 59.93 | 4 | 93.0 | 3.6 | 70.2 | 16.9 |
| 0 1 6 | 1.5377 | 60.13 | 4 | 114.3 | 5.5 | 51.9 | 9.2 |
| 3 1 −2 | 1.5310 | 60.41 | 4 | 129.2 | 6.9 | 71.0 | 17.1 |
| 1 5 −5 | 1.5294 | 60.49 | 4 | 134.3 | 7.4 | 62.0 | 13.0 |
| 0 2 6 | 1.5156 | 61.09 | 4 | 89.8 | 3.2 | 50.9 | 8.6 |
| 2 8 0 | 1.5133 | 61.20 | 4 | 129.4 | 6.7 | 54.6 | 9.9 |
| 2 6 3 | 1.5122 | 61.24 | 4 | 50.6 | 1.0 | 43.2 | 6.2 |
| 1 7 4 | 1.5086 | 61.41 | 4 | 71.3 | 2.0 | 31.7 | 3.3 |
| 0 6 5 | 1.5083 | 61.42 | 4 | 95.3 | 3.6 | 50.6 | 8.5 |
| 2 4 4 | 1.5077 | 61.45 | 4 | 73.1 | 2.1 | 48.5 | 7.8 |
| 3 3 1 | 1.5039 | 61.62 | 4 | 83.1 | 2.7 | 44.5 | 6.5 |
| 2 5 −4 | 1.4970 | 61.94 | 4 | 45.2 | 0.8 | 34.7 | 3.9 |
| 2 1 −5 | 1.4942 | 62.06 | 4 | 91.6 | 3.3 | 54.6 | 9.7 |
| 3 4 0 | 1.4847 | 62.51 | 4 | 57.9 | 1.3 | 39.6 | 5.1 |
| 1 10 0 | 1.4804 | 62.71 | 4 | 85.4 | 2.8 | 40.3 | 5.2 |
| 3 4 −1 | 1.4752 | 62.95 | 4 | 37.1 | 0.5 | 32.3 | 3.3 |
| 0 10 2 | 1.4748 | 62.97 | 4 | 96.4 | 3.5 | 38.8 | 4.8 |
| 3 2 2 | 1.4709 | 63.16 | 4 | 75.1 | 2.1 | 40.0 | 5.1 |
| 1 10 −1 | 1.4649 | 63.45 | 4 | 87.5 | 2.8 | 60.8 | 11.7 |
| 1 2 −6 | 1.4637 | 63.51 | 4 | 94.1 | 3.3 | 61.8 | 12.0 |
| 3 4 1 | 1.4570 | 63.83 | 4 | 86.5 | 2.7 | 48.8 | 7.5 |
| 1 0 6 | 1.4533 | 64.01 | 2 | 81.4 | 1.2 | 50.9 | 4.0 |
| 2 8 −2 | 1.4502 | 64.17 | 4 | 103.4 | 3.9 | 68.2 | 14.4 |
| 3 3 2 | 1.4391 | 64.72 | 4 | 72.3 | 1.9 | 70.7 | 15.3 |
| 1 3 −6 | 1.4323 | 65.07 | 4 | 13.3 | 0.1 | 38.6 | 4.5 |
| 3 4 −2 | 1.4306 | 65.15 | 4 | 59.1 | 1.2 | 36.2 | 4.0 |
| 2 8 2 | 1.4272 | 65.33 | 4 | 118.2 | 4.9 | 62.4 | 11.8 |
| 2 7 3 | 1.4271 | 65.33 | 4 | 70.8 | 1.7 | 62.9 | 12.0 |
| 1 6 5 | 1.4252 | 65.43 | 4 | 36.2 | 0.5 | 51.9 | 8.1 |
| 0 7 5 | 1.4238 | 65.51 | 4 | 83.2 | 2.4 | 76.3 | 17.5 |
| 2 2 5 | 1.4158 | 65.92 | 4 | 89.2 | 2.7 | 39.2 | 4.6 |
| 1 8 4 | 1.4123 | 66.11 | 4 | 52.4 | 0.9 | 38.8 | 4.5 |
| 3 5 1 | 1.4027 | 66.62 | 4 | 115.1 | 4.4 | 52.5 | 8.1 |
| 3 4 2 | 1.3979 | 66.88 | 4 | 50.9 | 0.9 | 45.1 | 6.0 |
| 3 3 −3 | 1.3975 | 66.90 | 4 | 126.3 | 5.3 | 77.3 | 17.5 |
| 3 1 3 | 1.3952 | 67.03 | 4 | 118.4 | 4.6 | 72.6 | 15.4 |
| 0 5 6 | 1.3840 | 67.64 | 4 | 71.9 | 1.7 | 40.4 | 4.7 |
| 1 4 6 | 1.3614 | 68.92 | 4 | 74.7 | 1.7 | 63.2 | 11.2 |
| 3 4 −3 | 1.3596 | 69.02 | 4 | 136.1 | 5.7 | 120.1 | 40.5 |
| 2 9 −2 | 1.3536 | 69.37 | 4 | 28.2 | 0.2 | 33.6 | 3.2 |
| 1 5 −6 | 1.3441 | 69.94 | 4 | 43.2 | 0.6 | 55.0 | 8.3 |

### Limits

As a test, six supercells were drawn from the harmonic phonons' own distribution of displacements, with zero-point motion. This is the rms force that the harmonic constants miss in them, as a share of the whole, at the first of 100, 300 and 600 K where it passes 40%. The test's supercell is smaller than the phonons', and has harmonic constants of its own. A large share need not shift an element's mean frequency much.

| T (K) | All atoms of S17 | F | K | Ca | Ge |
| --- | --- | --- | --- | --- | --- |
| 300 | 31% | 33% | 50% | 36% | 25% |
| 600 | 45% | 48% | 79% | 47% | 29% |

Texture, absorption, anomalous scattering and diffuse scattering are left out. In S17 45% of the rms force at 600 K isn't harmonic, so its values at that temperature and above are rough. For K in S17 50% of the rms force isn't harmonic at 300 K, so that element's motion is rough from there. No separate long-range electric term is added to the phonons, so the splitting of longitudinal from transverse optical modes is missing at Γ and rough near it.

## Optical properties of K2Ca2Ge3F18 in polymorph S17

It is one ordered structure, in space group P21/c.

#### Set-up

The cell has 50 atoms, and these vectors in Å, which fix the axes x, y and z and all fractional coordinates: a₁ = (-4.8232, 0.0000, -0.0001); a₂ = (0.4394, 0.0000, -9.1304); a₃ = (0.0000, -15.3555, 0.0000). The ground state is that of r²SCAN+rVV10 in VASP, at 600 eV on a 4×2×1 mesh, with 412 valence electrons.

```
       N       E                     dE             d eps       ncg     rms          rms(c)
DAV:   1    -0.421908429557E+03   -0.42191E+03   -0.94970E+00  4328   0.209E+01    0.294E+00
DAV:   2    -0.421944227390E+03   -0.35798E-01   -0.12881E+00  5376   0.940E+00    0.478E+00
DAV:   3    -0.421959852642E+03   -0.15625E-01   -0.10520E-01  4784   0.161E+00    0.509E+00
DAV:   4    -0.421957623018E+03    0.22296E-02   -0.83630E-03  5840   0.587E-01    0.482E+00
DAV:   5    -0.421944299553E+03    0.13323E-01   -0.49692E-02  4552   0.200E+00    0.274E+00
DAV:   6    -0.421945004255E+03   -0.70470E-03   -0.12132E-02  4984   0.578E-01    0.242E+00
DAV:   7    -0.421944889996E+03    0.11426E-03   -0.92261E-04  5448   0.134E-01    0.240E+00
DAV:   8    -0.421945059584E+03   -0.16959E-03   -0.39660E-05  2752   0.556E-02    0.242E+00
DAV:   9    -0.421943810652E+03    0.12489E-02   -0.46510E-03  4512   0.551E-01    0.189E+00
DAV:  10    -0.421943839089E+03   -0.28436E-04   -0.95411E-04  4768   0.138E-01    0.185E+00
DAV:  11    -0.421943916691E+03   -0.77603E-04   -0.72339E-04  4336   0.237E-01    0.174E+00
DAV:  12    -0.421945456845E+03   -0.15402E-02   -0.38599E-03  4736   0.498E-01    0.210E+00
DAV:  13    -0.421951246049E+03   -0.57892E-02   -0.16873E-02  4888   0.116E+00    0.344E+00
DAV:  14    -0.421946808409E+03    0.44376E-02   -0.87510E-03  4984   0.955E-01    0.238E+00
DAV:  15    -0.421946667905E+03    0.14050E-03   -0.29519E-03  5336   0.309E-01    0.207E+00
DAV:  16    -0.421946464474E+03    0.20343E-03   -0.54656E-04  4664   0.242E-01    0.197E+00
DAV:  17    -0.421946131743E+03    0.33273E-03   -0.27154E-04  4672   0.849E-02    0.179E+00
DAV:  18    -0.421945507145E+03    0.62460E-03   -0.45222E-04  4448   0.118E-01    0.144E+00
DAV:  19    -0.421944190562E+03    0.13166E-02   -0.43677E-03  4544   0.395E-01    0.424E-01
DAV:  20    -0.421944238934E+03   -0.48372E-04   -0.10160E-03  4888   0.167E-01    0.341E-01
DAV:  21    -0.421944269176E+03   -0.30242E-04   -0.45679E-05  2896   0.655E-02    0.367E-01
DAV:  22    -0.421944222021E+03    0.47155E-04   -0.21438E-05  2192   0.477E-02    0.316E-01
DAV:  23    -0.421944049131E+03    0.17289E-03   -0.65298E-04  4224   0.198E-01    0.120E-01
DAV:  24    -0.421944076158E+03   -0.27028E-04   -0.16086E-04  4480   0.879E-02    0.981E-02
DAV:  25    -0.421944059586E+03    0.16572E-04   -0.18724E-05  2056   0.294E-02    0.583E-02
DAV:  26    -0.421944051383E+03    0.82025E-05   -0.15660E-05  1856   0.272E-02
   1 F= -.42194405E+03 E0= -.42194405E+03  d E =-.151189E-14
```

Its density was then held while many empty bands were found on other meshes. ε₂ is the sum of the squared dipoles of all the vertical transitions at each energy, integrated by tetrahedra, and ε₁ follows from it by the Kramers–Kronig relation. This treats electrons and holes as independent, so it has no excitons, no local fields and no transitions that need a phonon. These are the optical run's main settings.

```
ENCUT = 600
NBANDS = 402
ISMEAR = -5
SIGMA = 0.03
METAGGA = R2SCAN
LUSE_VDW = True
BPARAM = 11.95
CPARAM = 0.0093
ICHARG = 11
LOPTICS = True
OMEGAMAX = 120
NEDOS = 12001
CSHIFT = 1e-06
```

#### Convergence

On the 4×2×1 mesh VASP's real part begins with the static tensor:

```
  frequency dependent      REAL DIELECTRIC FUNCTION (independent particle, no local field effects) density-density
     E(ev)        X           Y           Z          XY          YZ          ZX
    0.000000    1.969970    1.985636    1.983363    0.000000    0.000000    0.002278
```

On the 6×3×2 mesh VASP's real part begins with the static tensor:

```
  frequency dependent      REAL DIELECTRIC FUNCTION (independent particle, no local field effects) density-density
     E(ev)        X           Y           Z          XY          YZ          ZX
    0.000000    1.976398    1.992479    1.990589    0.000000    0.000000    0.002353
```

| Mesh | Distinct points | Bands | Complete to (eV) | Least direct gap (eV) | ε₁(0) along x | Along y | Along z | Mean |
| --- | --- | --- | --- | --- | --- | --- | --- | --- |
| 4×2×1 | 6 | 408 | 28.21 | 7.030 | 1.970 | 1.986 | 1.983 | 1.980 |
| 6×3×2 | 20 | 416 | 28.54 | 7.030 | 1.976 | 1.992 | 1.991 | 1.986 |

A run is complete up to its top band's lowest level, measured from the valence top. VASP rounds the number of bands up to suit its processors, so two meshes can have unlike numbers. The finer mesh is the one used from here on. As a check, the static limit was also summed directly from the dipoles at the mesh's points, as ε = 1 + (8π e²/V) Σ w r²/ΔE, where r² is the squared dipole as a mean over x, y and z, with e² = 14.400 eV Å, V = 676.22 Å³ and w each point's weight with its spins. That gives 1.986, against 1.986 from VASP. Up to 26 eV, where both runs are complete, this sum is 1.878 on the coarser mesh and 1.878 on the finer. The table shows how this sum and the oscillator strengths build up with the transitions' energy.

| Up to (eV) | ε₁(0) so far | Electrons' worth of strength |
| --- | --- | --- |
| 8 | 1.010 | 0.29 |
| 9 | 1.066 | 2.34 |
| 10 | 1.122 | 4.76 |
| 11 | 1.154 | 6.53 |
| 12 | 1.250 | 12.87 |
| 13 | 1.354 | 20.74 |
| 14 | 1.413 | 25.97 |
| 15 | 1.466 | 31.50 |
| 16 | 1.515 | 37.22 |
| 18 | 1.594 | 48.37 |
| 20 | 1.658 | 59.65 |
| 22 | 1.746 | 78.75 |
| 24 | 1.830 | 100.43 |
| 26 | 1.878 | 115.26 |
| 28 | 1.925 | 132.07 |
| 30 | 1.967 | 148.92 |
| all | 1.986 | 161.22 |

A complete set of bands would give about the cell's 412 electrons, so 251 are missing, all in transitions above 28.54 eV. One electron's strength at the energy ΔE adds (4π e² ħ²/mV)/ΔE² = 2.04 eV²/ΔE² to the static permittivity. So the permittivity here is too low, by at most 251 × 2.04/28.54² = 0.63, and by less as far as those transitions lie higher.

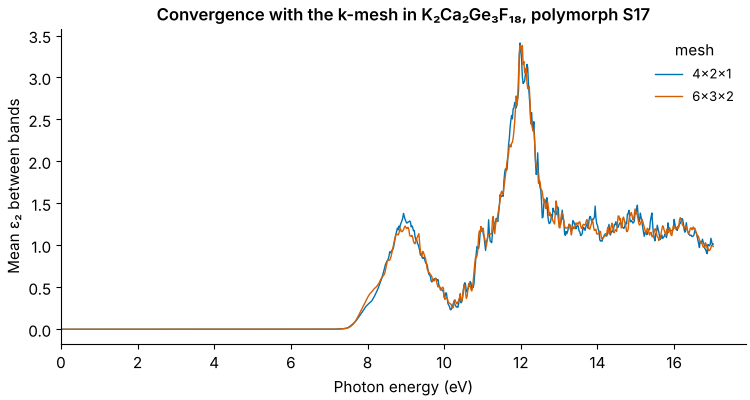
The mean ε₂ of transitions between bands on each k-mesh, as calculated, with no shift and no further smoothing.

#### The gap

The band edges were sought on the finer mesh and in a further run at the held density, at Γ and at the band edges' own points. These are VASP's levels in eV round the gap, where the edges and the least direct gap lie.

```
 k-point     1 :       0.0000    0.0000    0.0000
  band No.  band energies     occupation
    205      -1.5555      2.00000
    206      -1.5507      2.00000
    207       5.4795      0.00000
    208       6.2333      0.00000
```

So r²SCAN+rVV10 has the valence top at Γ and the conduction bottom at Γ, and its gap is 5.4795 − (-1.5507) = 7.030 eV. The least direct gap is 7.030 eV, at Γ.

A semilocal functional tends to make gaps too narrow, so the levels were calculated again in the hybrid HSE06. A gap needs fewer k-points than a spectrum does. It was run at 500 eV on a 3×2×1 mesh, with the band edges' own points added at no weight where the mesh lacks them. r²SCAN was run first with the same settings and no rVV10, to give the starting orbitals and a gap to compare with.

```
 k-point     1 :       0.0000    0.0000    0.0000
  band No.  band energies     occupation
    205      -1.5496      2.00000
    206      -1.5448      2.00000
    207       5.5455      0.00000
    208       6.2753      0.00000
```

Its gap is 5.5455 − (-1.5448) = 7.090 eV, and its least direct gap among these few points 7.090 eV. The hybrid then took these settings and cycles.

```
ENCUT = 500
NBANDS = 216
GGA = PE
LHFCALC = True
HFSCREEN = 0.20787
PRECFOCK = Fast
```

```
       N       E                     dE             d eps       ncg     rms          rms(c)
DAV:   1    -0.348104013595E+03   -0.34810E+03   -0.41318E+00  2988   0.301E+01    0.562E+00
DAV:   2    -0.348216101549E+03   -0.11209E+00   -0.96704E-01  2916   0.440E+00    0.317E+00
DAV:   3    -0.348221491857E+03   -0.53903E-02   -0.48689E-02  3056   0.108E+00    0.230E+00
DAV:   4    -0.348219690885E+03    0.18010E-02   -0.22762E-03  1112   0.407E-01    0.173E+00
DAV:   5    -0.348218678585E+03    0.10123E-02   -0.11579E-03  1012   0.237E-01    0.130E+00
DAV:   6    -0.348218185333E+03    0.49325E-03   -0.98556E-04  1016   0.210E-01    0.976E-01
DAV:   7    -0.348217928286E+03    0.25705E-03   -0.67394E-04  1000   0.186E-01
   1 F= -.34821793E+03 E0= -.34821793E+03  d E =-.333148E-35
```

These are its levels at every point that was run.

```
 k-point     1 :       0.0000    0.0000    0.0000
  band No.  band energies     occupation
    205      -2.6784      2.00000
    206      -2.6742      2.00000
    207       5.9224      0.00000
    208       6.7101      0.00000
 k-point     2 :       0.3333    0.0000    0.0000
  band No.  band energies     occupation
    205      -2.7307      2.00000
    206      -2.7145      2.00000
    207       6.8360      0.00000
    208       7.1109      0.00000
 k-point     3 :       0.0000    0.5000    0.0000
  band No.  band energies     occupation
    205      -2.8168      2.00000
    206      -2.8168      2.00000
    207       6.5037      0.00000
    208       6.5037      0.00000
 k-point     4 :       0.3333    0.5000    0.0000
  band No.  band energies     occupation
    205      -2.8024      2.00000
    206      -2.7959      2.00000
    207       7.0904      0.00000
    208       7.1064      0.00000
```

The valence top lies at Γ and the conduction bottom at Γ, so the gap is 5.9224 − (-2.6742) = 8.597 eV. Among these points the least direct gap is 8.597 eV, at Γ. At the same settings the hybrid thus changes the gap by +1.506 eV. Those settings, with no rVV10, a lower cutoff and fewer points, take the gap from r²SCAN+rVV10's 7.030 to 7.090 eV, which no error bar here covers. Against the gap of the spectrum's own bands, HSE06's lies 8.5966 − 7.0302 = 1.5664 eV higher. Moving all their empty levels up by that puts their least direct gap at 7.030 + 1.566 = 8.60 eV.

For an error bar both were run again on a 2×1×1 mesh. First r²SCAN, then HSE06:

```
 k-point     1 :       0.0000    0.0000    0.0000
  band No.  band energies     occupation
    205      -1.5468      2.00000
    206      -1.5421      2.00000
    207       5.5466      0.00000
    208       6.2768      0.00000
```

```
 k-point     1 :       0.0000    0.0000    0.0000
  band No.  band energies     occupation
    205      -2.6799      2.00000
    206      -2.6756      2.00000
    207       5.9275      0.00000
    208       6.7145      0.00000
```

Here the gaps are 5.5466 − (-1.5421) = 7.089 eV and 5.9275 − (-2.6756) = 8.603 eV, so the hybrid's change is +1.514 eV. HSE06's gaps on the two meshes differ by |8.5966 − 8.6031| = 0.0065 eV.

Spin–orbit coupling was left out, since no p, d or f shell of arsenic or a heavier element makes up 5% of either band edge.

#### Which transitions are allowed

A transition's oscillator strength along an axis is f = ΔE |r|² / (ħ²/2m), with r the dipole between its two states, read from VASP's file WAVEDER. It is added up over degenerate levels, for one spin. ħ²/2m is 3.810 eV Å². Here and below, physical constants are CODATA's. V1 is the highest filled band and C1 the lowest empty one. Here a transition counts as allowed if f reaches 0.05 along some axis, as forbidden if it stays under 0.001, and as weak in between. These are the lowest at the points of the further run, among those from at most the 11 highest filled bands to at most the 7 lowest empty ones, with r²SCAN+rVV10's own energies.

At Γ:

| ΔE (eV) | From | To | r² along x, y, z (Å²) | f along x | f along y | f along z | Kind |
| --- | --- | --- | --- | --- | --- | --- | --- |
| 7.030 | V1 (F p 99%) | C1 (Ge s 39%, F p 21%, F s 17% and K s 12%) | 0.0000, 0.0000, 0.0000 | 0.0000 | 0.0000 | 0.0000 | forbidden |
| 7.035 | V2 (F p 99%) | C1 (Ge s 39%, F p 21%, F s 17% and K s 12%) | 0.0075, 0.0000, 0.0159 | 0.0138 | 0.0000 | 0.0294 | weak |
| 7.208 | V3 (F p 99%) | C1 (Ge s 39%, F p 21%, F s 17% and K s 12%) | 0.0000, 0.0000, 0.0000 | 0.0000 | 0.0000 | 0.0000 | forbidden |
| 7.212 | V4 (F p 99%) | C1 (Ge s 39%, F p 21%, F s 17% and K s 12%) | 0.0000, 0.0005, 0.0000 | 0.0000 | 0.0010 | 0.0000 | forbidden |
| 7.249 | V5 (F p 99%) | C1 (Ge s 39%, F p 21%, F s 17% and K s 12%) | 0.0000, 0.0000, 0.0000 | 0.0000 | 0.0000 | 0.0000 | forbidden |
| 7.272 | V6 (F p 100%) | C1 (Ge s 39%, F p 21%, F s 17% and K s 12%) | 0.0000, 0.0000, 0.0000 | 0.0000 | 0.0000 | 0.0000 | forbidden |
| 7.277 | V7 (F p 99%) | C1 (Ge s 39%, F p 21%, F s 17% and K s 12%) | 0.0000, 0.0000, 0.0000 | 0.0000 | 0.0000 | 0.0000 | forbidden |
| 7.303 | V8 (F p 100%) | C1 (Ge s 39%, F p 21%, F s 17% and K s 12%) | 0.0000, 0.0000, 0.0000 | 0.0000 | 0.0000 | 0.0000 | forbidden |
| 7.307 | V9 (F p 99%) | C1 (Ge s 39%, F p 21%, F s 17% and K s 12%) | 0.0000, 0.0000, 0.0000 | 0.0000 | 0.0000 | 0.0000 | forbidden |
| 7.310 | V10 (F p 99%) | C1 (Ge s 39%, F p 21%, F s 17% and K s 12%) | 0.0092, 0.0000, 0.0083 | 0.0177 | 0.0000 | 0.0159 | weak |
| 7.407 | V11 (F p 99%) | C1 (Ge s 39%, F p 21%, F s 17% and K s 12%) | 0.0000, 0.0000, 0.0000 | 0.0000 | 0.0000 | 0.0000 | forbidden |
| 7.784 | V1 (F p 99%) | C2 (Ge s 42%, F p 32% and F s 12%) | 0.0000, 0.0000, 0.0000 | 0.0000 | 0.0000 | 0.0000 | forbidden |

The lowest transition, at Γ, goes from F p 99% to Ge s 39%, F p 21%, F s 17% and K s 12%. It is forbidden. None of the transitions listed is allowed.

#### The spectrum

These are rows of VASP's imaginary part, every 0.1 eV and then every 0.5, on the 6×3×2 mesh, from just under the gap, before any shift.

```
  frequency dependent IMAGINARY DIELECTRIC FUNCTION (independent particle, no local field effects) density-density
     E(ev)      X         Y         Z        XY        YZ        ZX
    6.800000    0.000000    0.000000    0.000000    0.000000    0.000000    0.000000
    6.900000    0.000000    0.000000    0.000000    0.000000    0.000000    0.000000
    7.000000    0.000000    0.000000    0.000000    0.000000    0.000000    0.000000
    7.100000    0.000227    0.000007    0.000493    0.000000    0.000000   -0.000279
    7.200000    0.001421    0.000045    0.003032    0.000000    0.000000   -0.001738
    7.300000    0.003743    0.000529    0.007734    0.000000    0.000000   -0.004390
    7.400000    0.008685    0.002487    0.014607    0.000000    0.000000   -0.006990
    7.500000    0.023222    0.007647    0.025237    0.000000    0.000000   -0.007385
    7.600000    0.069344    0.022145    0.057250    0.000000    0.000000   -0.002129
    7.700000    0.151658    0.052289    0.118900    0.000000    0.000000    0.004198
    7.800000    0.265598    0.117123    0.203525    0.000000    0.000000   -0.004101
    7.900000    0.374369    0.219521    0.264375    0.000000    0.000000   -0.009086
    8.000000    0.469885    0.348867    0.315163    0.000000    0.000000   -0.020586
    8.100000    0.520188    0.457818    0.350190    0.000000    0.000000   -0.033871
    8.200000    0.546239    0.527682    0.406091    0.000000    0.000000   -0.038404
    8.300000    0.587017    0.566217    0.492267    0.000000    0.000000   -0.012748
    8.400000    0.650435    0.620019    0.628753    0.000000    0.000000    0.016224
    8.500000    0.843184    0.698122    0.799908    0.000000    0.000000   -0.005985
    8.600000    0.839566    0.766545    0.931373    0.000000    0.000000    0.008864
    8.700000    1.012384    0.922330    1.235135    0.000000    0.000000    0.042178
    8.800000    1.065877    1.127655    1.160899    0.000000    0.000000   -0.002186
    8.900000    1.076602    1.108457    1.311776    0.000000    0.000000    0.008996
    9.000000    1.300281    1.201643    1.147612    0.000000    0.000000   -0.002069
    9.100000    1.115970    1.261838    0.970204    0.000000    0.000000   -0.051035
    9.200000    0.828950    1.404050    0.895517    0.000000    0.000000   -0.082490
    9.300000    0.888391    1.426289    0.961490    0.000000    0.000000    0.000561
    9.400000    0.735013    0.941602    1.053673    0.000000    0.000000    0.025237
    9.500000    0.591722    0.792475    1.187486    0.000000    0.000000    0.038898
    9.600000    0.497936    0.615102    0.862543    0.000000    0.000000   -0.012373
    9.700000    0.558413    0.526110    0.660191    0.000000    0.000000   -0.065509
    9.800000    0.550403    0.593181    0.558741    0.000000    0.000000   -0.084135
    9.900000    0.468144    0.497852    0.427725    0.000000    0.000000   -0.019948
   10.000000    0.347352    0.444605    0.327400    0.000000    0.000000   -0.027325
   10.100000    0.250031    0.413943    0.332790    0.000000    0.000000    0.008677
   10.200000    0.281760    0.281018    0.267203    0.000000    0.000000   -0.002146
   10.300000    0.395784    0.328390    0.264726    0.000000    0.000000   -0.012328
   10.400000    0.403769    0.304655    0.408233    0.000000    0.000000   -0.066725
   10.500000    0.459722    0.498810    0.435520    0.000000    0.000000    0.061224
   10.600000    0.484051    0.385139    0.308513    0.000000    0.000000   -0.029948
   10.700000    0.555423    0.438727    0.421771    0.000000    0.000000   -0.022254
   10.800000    0.901019    0.806854    0.682124    0.000000    0.000000   -0.104332
   10.900000    1.209916    1.212313    0.969652    0.000000    0.000000   -0.245861
   11.000000    1.162884    1.208564    1.123531    0.000000    0.000000   -0.025250
   11.100000    0.859299    1.206639    0.866405    0.000000    0.000000    0.098022
   11.200000    1.047135    1.371591    0.980862    0.000000    0.000000    0.106718
   11.300000    1.065799    1.261735    1.385286    0.000000    0.000000   -0.009877
   11.400000    1.234891    1.436207    1.427738    0.000000    0.000000    0.078349
   11.500000    1.459050    1.884020    1.586999    0.000000    0.000000   -0.050599
   11.600000    1.473773    2.248164    1.820430    0.000000    0.000000   -0.016514
   11.700000    1.885223    2.646896    2.104972    0.000000    0.000000    0.079548
   11.800000    2.346730    2.159882    2.267416    0.000000    0.000000    0.158259
   11.900000    2.880205    2.363898    2.684388    0.000000    0.000000    0.106618
   12.000000    3.632775    3.203343    3.157070    0.000000    0.000000    0.075498
   12.100000    2.615827    3.127918    3.403394    0.000000    0.000000    0.413689
   12.200000    2.715880    2.715508    3.176563    0.000000    0.000000    0.649278
   12.300000    2.395240    2.204324    2.554204    0.000000    0.000000    0.014805
   12.400000    1.981459    1.824942    2.033110    0.000000    0.000000   -0.248322
   12.500000    1.628828    1.719586    1.999569    0.000000    0.000000   -0.079623
   12.600000    1.466678    1.486592    1.609753    0.000000    0.000000    0.093065
   12.700000    1.572313    1.466249    1.509820    0.000000    0.000000    0.096550
   12.800000    1.417840    1.345862    1.247486    0.000000    0.000000    0.014488
   12.900000    1.393090    1.329779    1.476191    0.000000    0.000000    0.008619
   13.000000    1.336227    1.110789    1.173065    0.000000    0.000000   -0.087364
   13.100000    1.406877    1.343419    1.350811    0.000000    0.000000    0.049271
   13.200000    1.278448    1.127973    1.239821    0.000000    0.000000   -0.064983
   13.300000    1.239100    0.962784    1.311848    0.000000    0.000000   -0.063904
   13.400000    1.171475    1.134076    1.329591    0.000000    0.000000   -0.081094
   13.500000    1.172483    1.221000    1.349590    0.000000    0.000000   -0.010730
   13.600000    1.109006    1.071097    1.392700    0.000000    0.000000   -0.038563
   13.700000    1.146216    1.237853    1.454040    0.000000    0.000000    0.033194
   13.800000    1.174439    1.155587    1.243391    0.000000    0.000000   -0.122658
   13.900000    1.177495    1.214243    1.241597    0.000000    0.000000   -0.138010
   14.000000    1.055643    1.212572    1.135315    0.000000    0.000000   -0.097298
   14.100000    1.064509    1.187401    1.034624    0.000000    0.000000   -0.146577
   14.200000    1.065385    1.161785    1.096788    0.000000    0.000000   -0.022101
   14.300000    1.153269    1.122252    1.145869    0.000000    0.000000    0.023029
   14.400000    1.178762    1.215365    1.253005    0.000000    0.000000   -0.041414
   14.500000    1.157567    1.177630    1.087412    0.000000    0.000000   -0.056002
   14.600000    1.293839    1.367476    1.348559    0.000000    0.000000    0.060498
   14.700000    1.269192    1.294948    1.325523    0.000000    0.000000    0.053759
   14.800000    1.236560    1.182528    1.123162    0.000000    0.000000    0.061598
   14.900000    1.332131    1.441024    1.293830    0.000000    0.000000    0.020394
   15.000000    1.346585    1.396361    1.470926    0.000000    0.000000    0.043904
   15.100000    1.157048    1.282526    1.291661    0.000000    0.000000    0.029190
   15.200000    1.173313    1.326818    1.269292    0.000000    0.000000   -0.020018
   15.300000    1.116323    1.346142    1.179662    0.000000    0.000000   -0.021559
   15.400000    1.025198    1.237956    1.215387    0.000000    0.000000    0.045852
   15.500000    1.017553    1.303779    1.265866    0.000000    0.000000    0.054824
   15.600000    0.890539    1.128775    1.147970    0.000000    0.000000   -0.048656
   15.700000    1.046585    1.217983    1.449022    0.000000    0.000000    0.076219
   15.800000    1.093978    1.227932    1.227249    0.000000    0.000000    0.035466
   15.900000    1.229281    1.199935    1.101516    0.000000    0.000000    0.034116
   16.000000    1.183537    1.132039    1.273452    0.000000    0.000000    0.020922
   16.100000    1.128483    1.203803    1.263587    0.000000    0.000000    0.003913
   16.200000    1.169588    1.448842    1.299808    0.000000    0.000000   -0.017372
   16.300000    1.250435    1.142020    1.321300    0.000000    0.000000    0.053669
   16.400000    1.202032    1.048842    1.239145    0.000000    0.000000    0.026810
   16.500000    1.302765    1.083894    1.304821    0.000000    0.000000    0.042725
   16.600000    1.150420    1.009643    1.173470    0.000000    0.000000    0.036777
   16.700000    1.114787    0.903093    1.038601    0.000000    0.000000   -0.017957
   16.800000    1.116896    0.879254    0.912058    0.000000    0.000000    0.016750
   16.900000    1.075851    0.890735    0.823859    0.000000    0.000000   -0.050784
   17.000000    1.099287    0.983427    0.919890    0.000000    0.000000   -0.069851
   17.500000    0.859083    1.105270    0.877491    0.000000    0.000000    0.019577
   18.000000    0.899115    0.969929    0.906313    0.000000    0.000000    0.091583
   18.500000    0.911659    0.893119    0.885892    0.000000    0.000000    0.053842
   19.000000    0.905664    0.910296    0.882021    0.000000    0.000000    0.042927
   19.500000    0.947864    0.817165    0.907051    0.000000    0.000000    0.076043
   20.000000    1.199426    0.986592    1.121048    0.000000    0.000000    0.115868
   20.500000    1.346487    1.230110    1.107145    0.000000    0.000000    0.042193
   21.000000    1.404170    1.306613    1.332311    0.000000    0.000000    0.039307
   21.500000    1.318352    1.479129    1.295045    0.000000    0.000000   -0.130042
   22.000000    1.364864    1.524765    1.576433    0.000000    0.000000   -0.130584
   22.500000    1.926514    1.771162    1.713730    0.000000    0.000000   -0.232680
   23.000000    1.579447    2.107837    1.669400    0.000000    0.000000    0.003043
```

Every transition under 30 eV was moved up by the 1.566 eV that brings the gap to HSE06's, with its dipole kept, and ε₁ was found again. That takes the mean static permittivity from 1.99 to 1.89, with principal values from 1.89 to 1.90.

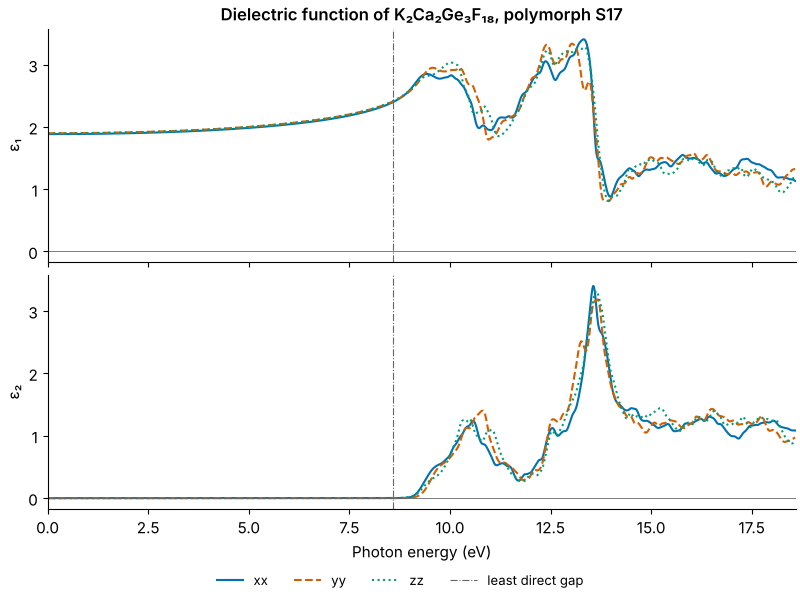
The real (top) and imaginary (bottom) diagonal parts of the dielectric tensor from independent transitions in r²SCAN+rVV10, moved up by 1.57 eV to HSE06's gap, smoothed by 0.05 eV.

The table gives the tensor that results, in the axes above, each value as a mean over 0.02 eV. The complex index is n + ik = √ε, the absorption coefficient is α = 4πk/λ, and the reflectance face on is |(√ε − 1)/(√ε + 1)|². In the table n, k and α are those of the mean of the tensor's diagonal, and R is the mean over its three principal polarisations.

| Energy (eV) | ε₁ xx | ε₁ yy | ε₁ zz | ε₁ xz | ε₂ xx | ε₂ yy | ε₂ zz | ε₂ xz | n | k | α (1/µm) | R (%) |
| --- | --- | --- | --- | --- | --- | --- | --- | --- | --- | --- | --- | --- |
| 0.0 | 1.89 | 1.90 | 1.90 | 0.00 | 0.00 | 0.00 | 0.00 | 0.00 | 1.376 | 0.000 | 0.00 | 2.5 |
| 0.5 | 1.89 | 1.90 | 1.90 | 0.00 | 0.00 | 0.00 | 0.00 | 0.00 | 1.377 | 0.000 | 0.00 | 2.5 |
| 1.0 | 1.89 | 1.90 | 1.90 | 0.00 | 0.00 | 0.00 | 0.00 | 0.00 | 1.378 | 0.000 | 0.00 | 2.5 |
| 1.5 | 1.89 | 1.91 | 1.91 | 0.00 | 0.00 | 0.00 | 0.00 | 0.00 | 1.379 | 0.000 | 0.00 | 2.5 |
| 2.0 | 1.90 | 1.91 | 1.91 | 0.00 | 0.00 | 0.00 | 0.00 | 0.00 | 1.382 | 0.000 | 0.00 | 2.6 |
| 2.5 | 1.91 | 1.92 | 1.92 | 0.00 | 0.00 | 0.00 | 0.00 | 0.00 | 1.385 | 0.000 | 0.00 | 2.6 |
| 3.0 | 1.92 | 1.93 | 1.93 | 0.00 | 0.00 | 0.00 | 0.00 | 0.00 | 1.388 | 0.000 | 0.00 | 2.6 |
| 3.5 | 1.93 | 1.95 | 1.94 | 0.00 | 0.00 | 0.00 | 0.00 | 0.00 | 1.393 | 0.000 | 0.00 | 2.7 |
| 4.0 | 1.95 | 1.96 | 1.96 | 0.00 | 0.00 | 0.00 | 0.00 | 0.00 | 1.398 | 0.000 | 0.00 | 2.8 |
| 4.5 | 1.96 | 1.98 | 1.98 | 0.00 | 0.00 | 0.00 | 0.00 | 0.00 | 1.405 | 0.000 | 0.00 | 2.8 |
| 5.0 | 1.99 | 2.00 | 2.00 | 0.00 | 0.00 | 0.00 | 0.00 | 0.00 | 1.413 | 0.000 | 0.00 | 2.9 |
| 5.5 | 2.01 | 2.03 | 2.03 | 0.00 | 0.00 | 0.00 | 0.00 | 0.00 | 1.422 | 0.000 | 0.00 | 3.0 |
| 6.0 | 2.04 | 2.06 | 2.06 | 0.00 | 0.00 | 0.00 | 0.00 | 0.00 | 1.433 | 0.000 | 0.00 | 3.2 |
| 6.5 | 2.08 | 2.10 | 2.10 | 0.00 | 0.00 | 0.00 | 0.00 | 0.00 | 1.446 | 0.000 | 0.00 | 3.3 |
| 7.0 | 2.13 | 2.14 | 2.14 | 0.00 | 0.00 | 0.00 | 0.00 | 0.00 | 1.462 | 0.000 | 0.00 | 3.5 |
| 7.5 | 2.18 | 2.20 | 2.20 | 0.00 | 0.00 | 0.00 | 0.00 | 0.00 | 1.482 | 0.000 | 0.00 | 3.8 |
| 7.6 | 2.20 | 2.22 | 2.21 | 0.00 | 0.00 | 0.00 | 0.00 | 0.00 | 1.486 | 0.000 | 0.00 | 3.8 |
| 7.7 | 2.21 | 2.23 | 2.23 | 0.00 | 0.00 | 0.00 | 0.00 | 0.00 | 1.491 | 0.000 | 0.00 | 3.9 |
| 7.8 | 2.23 | 2.25 | 2.24 | 0.00 | 0.00 | 0.00 | 0.00 | 0.00 | 1.496 | 0.000 | 0.00 | 4.0 |
| 7.9 | 2.24 | 2.26 | 2.26 | 0.00 | 0.00 | 0.00 | 0.00 | 0.00 | 1.502 | 0.000 | 0.00 | 4.0 |
| 8.0 | 2.26 | 2.28 | 2.28 | 0.00 | 0.00 | 0.00 | 0.00 | 0.00 | 1.508 | 0.000 | 0.00 | 4.1 |
| 8.1 | 2.28 | 2.30 | 2.30 | 0.00 | 0.00 | 0.00 | 0.00 | 0.00 | 1.514 | 0.000 | 0.00 | 4.2 |
| 8.2 | 2.30 | 2.32 | 2.32 | 0.00 | 0.00 | 0.00 | 0.00 | 0.00 | 1.520 | 0.000 | 0.00 | 4.3 |
| 8.3 | 2.32 | 2.34 | 2.34 | 0.00 | 0.00 | 0.00 | 0.00 | 0.00 | 1.528 | 0.000 | 0.00 | 4.4 |
| 8.4 | 2.35 | 2.36 | 2.36 | 0.00 | 0.00 | 0.00 | 0.00 | 0.00 | 1.535 | 0.000 | 0.00 | 4.5 |
| 8.5 | 2.37 | 2.39 | 2.39 | 0.00 | 0.00 | 0.00 | 0.00 | 0.00 | 1.544 | 0.000 | 0.00 | 4.6 |
| 8.6 | 2.40 | 2.41 | 2.42 | 0.00 | 0.00 | 0.00 | 0.00 | 0.00 | 1.553 | 0.000 | 0.00 | 4.7 |
| 8.7 | 2.44 | 2.45 | 2.45 | 0.00 | 0.00 | 0.00 | 0.00 | 0.00 | 1.564 | 0.000 | 0.02 | 4.8 |
| 8.8 | 2.48 | 2.48 | 2.49 | 0.00 | 0.00 | 0.00 | 0.00 | 0.00 | 1.576 | 0.001 | 0.06 | 5.0 |
| 8.9 | 2.53 | 2.52 | 2.54 | 0.00 | 0.00 | 0.00 | 0.01 | -0.01 | 1.590 | 0.002 | 0.15 | 5.2 |
| 9.0 | 2.59 | 2.57 | 2.59 | 0.00 | 0.01 | 0.00 | 0.02 | -0.01 | 1.607 | 0.003 | 0.31 | 5.4 |
| 9.1 | 2.67 | 2.63 | 2.65 | 0.00 | 0.03 | 0.01 | 0.03 | -0.01 | 1.629 | 0.008 | 0.73 | 5.7 |
| 9.2 | 2.76 | 2.71 | 2.73 | 0.00 | 0.09 | 0.03 | 0.07 | 0.00 | 1.653 | 0.020 | 1.85 | 6.1 |
| 9.3 | 2.83 | 2.79 | 2.79 | -0.01 | 0.19 | 0.07 | 0.15 | 0.00 | 1.675 | 0.040 | 3.81 | 6.4 |
| 9.4 | 2.86 | 2.88 | 2.81 | -0.01 | 0.30 | 0.15 | 0.23 | -0.01 | 1.690 | 0.067 | 6.36 | 6.6 |
| 9.5 | 2.85 | 2.94 | 2.83 | -0.01 | 0.41 | 0.26 | 0.28 | -0.01 | 1.697 | 0.093 | 8.97 | 6.8 |
| 9.6 | 2.81 | 2.96 | 2.84 | -0.01 | 0.49 | 0.39 | 0.33 | -0.03 | 1.698 | 0.119 | 11.56 | 6.9 |
| 9.7 | 2.78 | 2.92 | 2.89 | 0.00 | 0.53 | 0.48 | 0.36 | -0.04 | 1.697 | 0.135 | 13.30 | 6.9 |
| 9.8 | 2.78 | 2.89 | 2.95 | 0.03 | 0.55 | 0.54 | 0.43 | -0.03 | 1.701 | 0.149 | 14.82 | 7.0 |
| 9.9 | 2.81 | 2.89 | 3.01 | 0.04 | 0.63 | 0.59 | 0.54 | 0.01 | 1.712 | 0.170 | 17.10 | 7.3 |
| 10.0 | 2.82 | 2.91 | 3.04 | 0.01 | 0.65 | 0.64 | 0.67 | 0.02 | 1.720 | 0.190 | 19.21 | 7.5 |
| 10.1 | 2.76 | 2.92 | 3.01 | 0.01 | 0.87 | 0.75 | 0.86 | -0.02 | 1.719 | 0.240 | 24.56 | 7.7 |
| 10.2 | 2.79 | 2.94 | 3.01 | 0.03 | 0.93 | 0.79 | 0.99 | 0.03 | 1.727 | 0.263 | 27.15 | 8.0 |
| 10.3 | 2.65 | 2.95 | 2.78 | -0.03 | 1.00 | 1.01 | 1.33 | 0.04 | 1.703 | 0.327 | 34.16 | 8.1 |
| 10.4 | 2.60 | 2.76 | 2.60 | -0.01 | 1.21 | 1.16 | 1.15 | -0.02 | 1.666 | 0.352 | 37.12 | 7.9 |
| 10.5 | 2.47 | 2.69 | 2.39 | -0.02 | 1.14 | 1.06 | 1.35 | 0.00 | 1.628 | 0.363 | 38.67 | 7.5 |
| 10.6 | 2.19 | 2.67 | 2.18 | -0.05 | 1.27 | 1.30 | 1.05 | -0.03 | 1.579 | 0.382 | 41.07 | 7.1 |
| 10.7 | 1.95 | 2.47 | 2.26 | -0.03 | 1.02 | 1.30 | 1.01 | -0.07 | 1.536 | 0.361 | 39.15 | 6.4 |
| 10.8 | 2.06 | 2.24 | 2.26 | 0.06 | 0.84 | 1.39 | 0.83 | -0.08 | 1.516 | 0.337 | 36.87 | 6.0 |
| 10.9 | 1.96 | 1.80 | 2.34 | 0.08 | 0.87 | 1.36 | 1.17 | 0.07 | 1.478 | 0.383 | 42.35 | 6.1 |
| 11.0 | 1.97 | 1.87 | 2.23 | 0.01 | 0.73 | 0.92 | 1.07 | 0.00 | 1.455 | 0.312 | 34.79 | 5.0 |
| 11.1 | 1.98 | 1.83 | 1.89 | -0.05 | 0.53 | 0.77 | 1.07 | 0.01 | 1.408 | 0.280 | 31.54 | 4.3 |
| 11.2 | 2.15 | 1.95 | 1.86 | -0.05 | 0.53 | 0.59 | 0.84 | -0.03 | 1.428 | 0.230 | 26.08 | 4.0 |
| 11.3 | 2.17 | 2.11 | 1.90 | -0.02 | 0.55 | 0.56 | 0.62 | -0.08 | 1.449 | 0.199 | 22.80 | 4.0 |
| 11.4 | 2.14 | 2.10 | 1.96 | 0.06 | 0.50 | 0.54 | 0.50 | -0.03 | 1.449 | 0.177 | 20.48 | 3.9 |
| 11.5 | 2.22 | 2.18 | 2.03 | 0.00 | 0.53 | 0.51 | 0.41 | -0.05 | 1.474 | 0.164 | 19.08 | 4.1 |
| 11.6 | 2.18 | 2.20 | 2.18 | 0.07 | 0.34 | 0.45 | 0.32 | -0.02 | 1.484 | 0.124 | 14.57 | 4.0 |
| 11.7 | 2.36 | 2.26 | 2.23 | 0.04 | 0.26 | 0.40 | 0.28 | 0.01 | 1.516 | 0.103 | 12.21 | 4.4 |
| 11.8 | 2.58 | 2.42 | 2.41 | 0.01 | 0.31 | 0.23 | 0.24 | -0.02 | 1.574 | 0.083 | 9.92 | 5.1 |
| 11.9 | 2.55 | 2.55 | 2.57 | 0.00 | 0.35 | 0.30 | 0.28 | -0.02 | 1.602 | 0.095 | 11.51 | 5.5 |
| 12.0 | 2.60 | 2.74 | 2.60 | 0.09 | 0.42 | 0.32 | 0.38 | -0.07 | 1.631 | 0.114 | 13.91 | 5.9 |
| 12.1 | 2.77 | 2.77 | 2.64 | -0.01 | 0.61 | 0.52 | 0.44 | 0.05 | 1.659 | 0.158 | 19.34 | 6.5 |
| 12.2 | 2.91 | 2.96 | 2.90 | 0.01 | 0.73 | 0.44 | 0.39 | 0.00 | 1.717 | 0.152 | 18.78 | 7.3 |
| 12.3 | 3.00 | 3.21 | 3.08 | -0.01 | 0.53 | 0.51 | 0.42 | -0.07 | 1.765 | 0.137 | 17.12 | 7.9 |
| 12.4 | 3.01 | 3.31 | 3.22 | 0.03 | 0.90 | 0.91 | 0.75 | -0.11 | 1.799 | 0.238 | 29.87 | 8.8 |
| 12.5 | 2.89 | 3.20 | 3.18 | 0.21 | 1.09 | 1.30 | 1.08 | -0.15 | 1.787 | 0.323 | 40.87 | 9.2 |
| 12.6 | 2.68 | 2.99 | 2.90 | 0.25 | 1.15 | 1.26 | 1.02 | 0.06 | 1.722 | 0.332 | 42.41 | 8.4 |
| 12.7 | 2.88 | 3.00 | 3.20 | 0.14 | 1.03 | 1.16 | 1.12 | 0.15 | 1.768 | 0.312 | 40.12 | 8.8 |
| 12.8 | 2.93 | 3.12 | 3.26 | 0.00 | 1.03 | 1.28 | 1.10 | 0.06 | 1.790 | 0.318 | 41.21 | 9.2 |
| 12.9 | 3.01 | 3.18 | 3.20 | 0.06 | 0.99 | 1.32 | 1.31 | -0.01 | 1.801 | 0.335 | 43.81 | 9.5 |
| 13.0 | 3.12 | 3.41 | 3.23 | 0.04 | 1.24 | 1.59 | 1.55 | 0.14 | 1.847 | 0.396 | 52.19 | 10.6 |
| 13.1 | 3.11 | 3.30 | 3.23 | 0.08 | 1.34 | 1.95 | 1.55 | 0.02 | 1.845 | 0.437 | 57.98 | 10.9 |
| 13.2 | 3.37 | 3.18 | 3.24 | 0.17 | 1.63 | 2.43 | 1.85 | -0.01 | 1.881 | 0.524 | 70.07 | 12.3 |
| 13.3 | 3.39 | 2.60 | 3.19 | 0.12 | 1.92 | 2.55 | 2.06 | 0.04 | 1.847 | 0.590 | 79.53 | 12.8 |
| 13.4 | 3.38 | 2.70 | 3.35 | 0.06 | 2.48 | 2.25 | 2.57 | 0.14 | 1.887 | 0.645 | 87.65 | 13.7 |
| 13.5 | 3.07 | 2.95 | 2.98 | 0.16 | 3.10 | 2.81 | 2.94 | 0.11 | 1.899 | 0.777 | 106.27 | 15.7 |
| 13.6 | 1.64 | 1.97 | 2.44 | 0.25 | 3.70 | 3.14 | 3.25 | 0.30 | 1.723 | 0.976 | 134.47 | 17.7 |
| 13.7 | 1.53 | 1.43 | 1.52 | 0.10 | 2.69 | 3.52 | 3.10 | 0.48 | 1.571 | 0.988 | 137.20 | 17.0 |
| 13.8 | 1.19 | 0.75 | 0.98 | -0.54 | 2.73 | 2.55 | 3.04 | 0.59 | 1.399 | 0.991 | 138.68 | 17.2 |
| 13.9 | 0.99 | 0.86 | 0.83 | -0.41 | 2.42 | 2.18 | 2.52 | -0.04 | 1.310 | 0.907 | 127.75 | 15.2 |
| 14.0 | 0.82 | 0.83 | 0.89 | -0.09 | 1.94 | 1.82 | 1.97 | -0.23 | 1.212 | 0.789 | 111.99 | 12.1 |
| 14.1 | 1.07 | 0.94 | 0.86 | 0.04 | 1.57 | 1.64 | 1.80 | 0.02 | 1.200 | 0.695 | 99.27 | 9.8 |
| 14.2 | 1.15 | 1.03 | 0.94 | -0.05 | 1.50 | 1.43 | 1.53 | 0.02 | 1.194 | 0.623 | 89.69 | 8.2 |
| 14.3 | 1.18 | 1.06 | 1.03 | -0.13 | 1.39 | 1.43 | 1.34 | 0.05 | 1.195 | 0.579 | 83.98 | 7.3 |
| 14.4 | 1.27 | 1.13 | 1.25 | -0.14 | 1.42 | 1.27 | 1.20 | -0.03 | 1.224 | 0.530 | 77.34 | 6.4 |
| 14.5 | 1.32 | 1.19 | 1.21 | -0.12 | 1.54 | 1.43 | 1.51 | -0.09 | 1.262 | 0.591 | 86.84 | 7.7 |
| 14.6 | 1.37 | 1.30 | 1.44 | -0.03 | 1.44 | 1.10 | 1.25 | -0.05 | 1.271 | 0.497 | 73.61 | 5.9 |
| 14.7 | 1.16 | 1.19 | 1.35 | -0.11 | 1.29 | 1.18 | 1.28 | 0.02 | 1.223 | 0.511 | 76.17 | 6.0 |
| 14.8 | 1.29 | 1.29 | 1.53 | -0.08 | 1.22 | 1.12 | 1.31 | -0.09 | 1.264 | 0.481 | 72.21 | 5.6 |
| 14.9 | 1.36 | 1.50 | 1.42 | -0.05 | 1.25 | 1.04 | 1.23 | -0.10 | 1.280 | 0.458 | 69.13 | 5.4 |
| 15.0 | 1.34 | 1.52 | 1.50 | 0.01 | 1.18 | 1.18 | 1.41 | -0.06 | 1.299 | 0.483 | 73.46 | 5.9 |
| 15.1 | 1.31 | 1.45 | 1.45 | -0.02 | 1.17 | 1.28 | 1.39 | 0.02 | 1.285 | 0.498 | 76.21 | 6.0 |
| 15.2 | 1.41 | 1.51 | 1.39 | -0.01 | 1.12 | 1.13 | 1.49 | 0.00 | 1.293 | 0.483 | 74.40 | 5.8 |
| 15.3 | 1.43 | 1.46 | 1.25 | -0.13 | 1.17 | 1.24 | 1.49 | -0.02 | 1.278 | 0.508 | 78.75 | 6.2 |
| 15.4 | 1.46 | 1.54 | 1.30 | -0.11 | 1.19 | 1.27 | 1.28 | -0.11 | 1.291 | 0.482 | 75.25 | 5.8 |
| 15.5 | 1.33 | 1.50 | 1.24 | 0.03 | 1.10 | 1.25 | 1.21 | -0.12 | 1.257 | 0.471 | 73.98 | 5.5 |
| 15.6 | 1.46 | 1.47 | 1.29 | 0.00 | 1.07 | 1.21 | 1.16 | -0.14 | 1.269 | 0.451 | 71.37 | 5.2 |
| 15.7 | 1.52 | 1.40 | 1.41 | 0.13 | 1.09 | 1.13 | 1.03 | -0.10 | 1.274 | 0.426 | 67.73 | 4.9 |
| 15.8 | 1.60 | 1.45 | 1.51 | 0.11 | 1.16 | 1.09 | 1.13 | -0.02 | 1.307 | 0.432 | 69.21 | 5.1 |
| 15.9 | 1.52 | 1.58 | 1.52 | 0.05 | 1.18 | 1.12 | 1.20 | 0.02 | 1.318 | 0.442 | 71.26 | 5.3 |
| 16.0 | 1.51 | 1.55 | 1.42 | 0.02 | 1.16 | 1.15 | 1.15 | -0.05 | 1.299 | 0.443 | 71.92 | 5.2 |
| 16.1 | 1.52 | 1.61 | 1.61 | 0.11 | 1.26 | 1.38 | 1.32 | -0.02 | 1.348 | 0.489 | 79.81 | 6.3 |
| 16.2 | 1.52 | 1.48 | 1.42 | 0.10 | 1.22 | 1.18 | 1.23 | 0.10 | 1.300 | 0.465 | 76.42 | 5.6 |
| 16.3 | 1.37 | 1.45 | 1.31 | 0.01 | 1.21 | 1.25 | 1.26 | 0.00 | 1.271 | 0.488 | 80.70 | 5.8 |
| 16.4 | 1.45 | 1.58 | 1.55 | 0.02 | 1.32 | 1.42 | 1.26 | 0.08 | 1.334 | 0.499 | 82.98 | 6.3 |
| 16.5 | 1.33 | 1.44 | 1.47 | 0.00 | 1.23 | 1.43 | 1.26 | 0.02 | 1.292 | 0.506 | 84.60 | 6.2 |
| 16.6 | 1.20 | 1.32 | 1.28 | 0.00 | 1.26 | 1.40 | 1.45 | 0.03 | 1.250 | 0.547 | 92.02 | 6.7 |
| 16.7 | 1.30 | 1.31 | 1.29 | -0.03 | 1.20 | 1.30 | 1.32 | 0.02 | 1.250 | 0.510 | 86.31 | 6.1 |
| 16.8 | 1.19 | 1.26 | 1.17 | 0.01 | 1.14 | 1.29 | 1.15 | 0.00 | 1.205 | 0.495 | 84.33 | 5.6 |
| 16.9 | 1.21 | 1.19 | 1.31 | 0.03 | 1.04 | 1.26 | 1.21 | -0.01 | 1.212 | 0.482 | 82.60 | 5.4 |
| 17.0 | 1.29 | 1.29 | 1.31 | 0.03 | 0.97 | 1.22 | 1.13 | 0.04 | 1.225 | 0.451 | 77.63 | 4.9 |
| 17.1 | 1.32 | 1.17 | 1.28 | -0.03 | 1.02 | 1.20 | 1.26 | 0.00 | 1.218 | 0.477 | 82.59 | 5.4 |
| 17.2 | 1.46 | 1.29 | 1.38 | 0.05 | 0.93 | 1.18 | 1.16 | -0.02 | 1.252 | 0.435 | 75.79 | 4.9 |
| 17.3 | 1.47 | 1.26 | 1.16 | 0.00 | 1.09 | 1.15 | 1.34 | 0.09 | 1.237 | 0.482 | 84.53 | 5.6 |
| 17.4 | 1.50 | 1.28 | 1.16 | -0.01 | 1.11 | 1.24 | 1.17 | -0.01 | 1.240 | 0.472 | 83.24 | 5.4 |
| 17.5 | 1.39 | 1.25 | 1.37 | -0.03 | 1.12 | 1.12 | 1.11 | 0.02 | 1.241 | 0.451 | 79.96 | 5.0 |
| 17.6 | 1.39 | 1.29 | 1.27 | -0.01 | 1.20 | 1.18 | 1.23 | 0.03 | 1.246 | 0.484 | 86.25 | 5.6 |
| 17.7 | 1.46 | 1.30 | 1.30 | -0.03 | 1.20 | 1.30 | 1.32 | -0.05 | 1.267 | 0.503 | 90.22 | 6.0 |
| 17.8 | 1.39 | 1.02 | 1.16 | 0.05 | 1.19 | 1.27 | 1.24 | 0.03 | 1.205 | 0.512 | 92.35 | 6.0 |
| 17.9 | 1.29 | 1.02 | 1.14 | 0.00 | 1.21 | 1.10 | 1.30 | 0.01 | 1.187 | 0.506 | 91.89 | 5.8 |
| 18.0 | 1.32 | 1.15 | 1.10 | 0.02 | 1.25 | 1.13 | 1.23 | 0.07 | 1.201 | 0.502 | 91.66 | 5.8 |
| 18.1 | 1.18 | 1.10 | 1.05 | -0.04 | 1.23 | 1.07 | 1.30 | 0.02 | 1.172 | 0.512 | 94.00 | 5.9 |
| 18.2 | 1.19 | 1.05 | 0.96 | -0.06 | 1.14 | 0.99 | 1.18 | 0.03 | 1.141 | 0.484 | 89.29 | 5.3 |
| 18.3 | 1.18 | 1.15 | 0.95 | -0.03 | 1.15 | 0.89 | 1.01 | -0.03 | 1.137 | 0.447 | 82.92 | 4.7 |
| 18.4 | 1.16 | 1.22 | 1.04 | -0.05 | 1.13 | 0.95 | 0.95 | 0.00 | 1.154 | 0.438 | 81.75 | 4.5 |
| 18.5 | 1.17 | 1.33 | 1.15 | -0.04 | 1.05 | 0.94 | 0.85 | -0.08 | 1.174 | 0.403 | 75.54 | 4.0 |
| 19.0 | 1.14 | 1.15 | 1.12 | 0.10 | 0.96 | 1.15 | 0.92 | -0.02 | 1.153 | 0.438 | 84.39 | 4.5 |
| 19.5 | 1.34 | 1.13 | 1.26 | 0.11 | 0.89 | 1.02 | 0.89 | 0.03 | 1.183 | 0.394 | 77.78 | 3.9 |
| 20.0 | 1.37 | 1.27 | 1.17 | 0.04 | 0.91 | 0.87 | 0.92 | 0.09 | 1.189 | 0.379 | 76.87 | 3.6 |
| 20.5 | 1.39 | 1.37 | 1.34 | 0.00 | 0.96 | 0.89 | 0.89 | 0.05 | 1.227 | 0.373 | 77.40 | 3.7 |
| 21.0 | 1.55 | 1.38 | 1.40 | 0.05 | 0.93 | 0.88 | 0.94 | 0.05 | 1.255 | 0.365 | 77.61 | 3.8 |
| 21.5 | 1.59 | 1.47 | 1.48 | -0.04 | 1.23 | 1.01 | 1.14 | 0.14 | 1.303 | 0.432 | 94.17 | 5.1 |
| 22.0 | 1.61 | 1.64 | 1.43 | -0.04 | 1.33 | 1.15 | 1.09 | 0.02 | 1.327 | 0.448 | 99.91 | 5.5 |
| 22.5 | 1.48 | 1.42 | 1.50 | -0.11 | 1.67 | 1.42 | 1.56 | 0.19 | 1.342 | 0.577 | 131.69 | 7.8 |
| 23.0 | 0.76 | 1.44 | 0.81 | -0.10 | 1.66 | 1.78 | 1.76 | -0.06 | 1.227 | 0.707 | 164.85 | 10.5 |
| 23.5 | 0.87 | 0.77 | 0.90 | -0.08 | 1.92 | 1.96 | 1.84 | -0.06 | 1.212 | 0.788 | 187.61 | 12.1 |
| 24.0 | 1.01 | 0.84 | 0.75 | -0.06 | 1.74 | 1.52 | 1.64 | -0.11 | 1.165 | 0.701 | 170.53 | 10.1 |
| 24.5 | 0.51 | 0.69 | 0.57 | 0.05 | 1.64 | 1.85 | 1.31 | -0.05 | 1.073 | 0.747 | 185.57 | 11.6 |
| 25.0 | 0.25 | 0.27 | 0.43 | -0.06 | 1.22 | 1.15 | 1.19 | -0.07 | 0.879 | 0.676 | 171.36 | 11.9 |

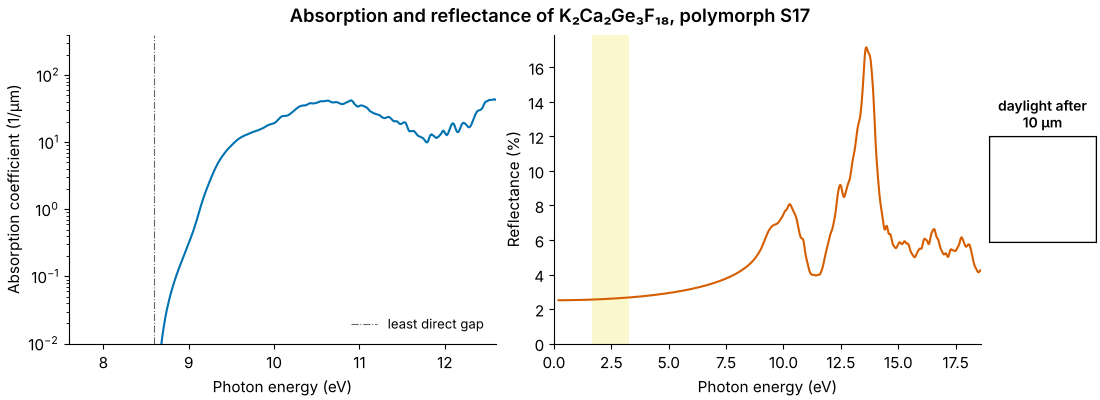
The absorption coefficient of the mean permittivity (left), and the reflectance face on as a mean over polarisations, smoothed by 0.05 eV (middle), moved up by 1.57 eV to HSE06's gap. Yellow marks the visible range. The square is the colour of daylight after 10 µm of the crystal, with no loss to reflection.

Daylight that has passed 10 µm of the crystal has the CIELAB coordinates L* 100, a* 0, b* 0, which is colourless. With no shift it has L* 100, a* 0, b* 0, which is colourless. Daylight and the eye are the CIE's standards, D65 and the observer of 1931.

These are the most prominent peaks of the mean ε₂ between bands below 19 eV, after smoothing by 0.1 eV. The shares are those of the transitions within 0.25 eV of each, by the shells on which they start and end.

| Energy (eV) | ε₂ | Largest shares |
| --- | --- | --- |
| 10.54 | 1.18 | F p → Ge s 44%, F p → F p 34% and F p → F s 10% |
| 13.62 | 3.09 | F p → Ca d 32%, F p → Ge s 20% and F p → F p 20% |

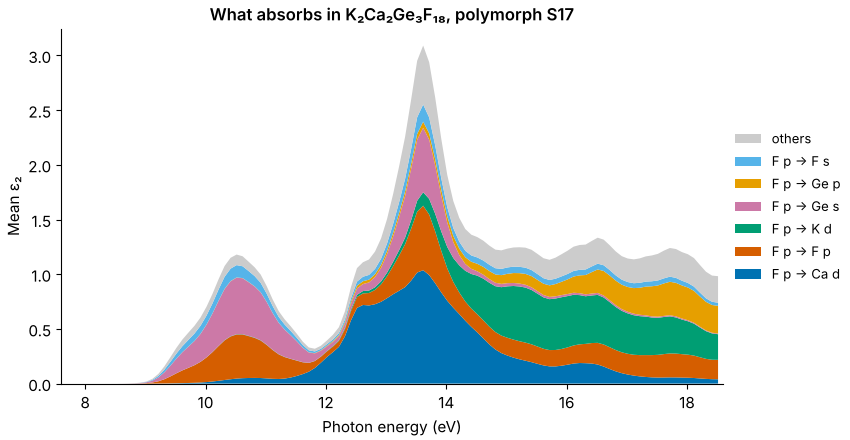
The mean ε₂, moved up by 1.57 eV to HSE06's gap, smoothed by 0.1 eV and split by the shells on which its transitions start and end. The shares are those at the coarser mesh's points, by the states' weights in the atoms' spheres.

#### Energy loss and films

A fast electron loses energy in proportion to −Im(1/ε), which peaks at a plasmon, where ε₁ passes through zero. A peak at which ε₁ stays far from zero comes from transitions between bands, and the main plasmon can lie above the range shown. Local fields, which are left out, move such peaks, and transitions above 30 eV count here only by their static part. The curve is highest near the end of its range, and isn't reliable there, since local fields can damp such a rise strongly and the calculated bands are running out.

A free-standing film of thickness d passes the share |(1 − r²) e^(iδ) / (1 − r² e^(2iδ))|² of the light, with r = (√ε − 1)/(√ε + 1) and δ = 2π √ε d/λ. The table gives it in %, for the mean permittivity.

| Wavelength (nm) | 50 nm | 200 nm | 1000 nm |
| --- | --- | --- | --- |
| 193 | 93.3 | 100.0 | 99.8 |
| 248 | 89.4 | 93.2 | 90.0 |
| 355 | 90.8 | 90.2 | 97.6 |
| 405 | 92.0 | 91.4 | 98.0 |
| 486 | 93.7 | 98.1 | 93.3 |
| 589 | 95.3 | 99.6 | 93.2 |
| 656 | 96.1 | 97.6 | 96.1 |
| 1064 | 98.4 | 90.4 | 91.1 |
| 1550 | 99.2 | 92.1 | 95.8 |
| 2500 | 99.7 | 95.9 | 99.0 |

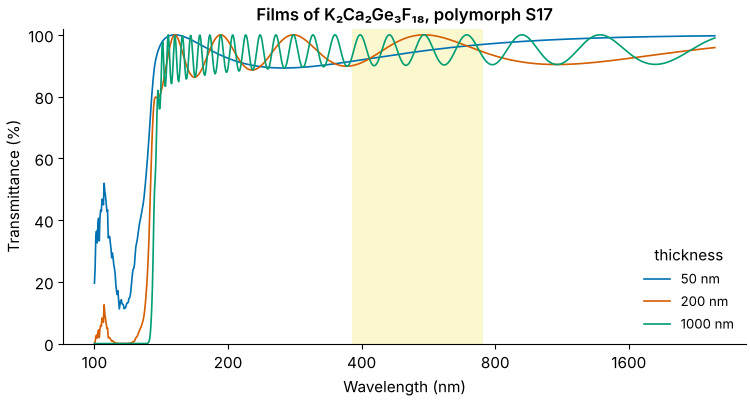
The transmittance of free-standing films of fine grains, with their interference fringes, moved up by 1.57 eV to HSE06's gap. Yellow marks the visible range.

#### Refractive index

Under the gap the principal indices are the roots of the tensor's eigenvalues, and the birefringence is the greatest less the least. The lattice's part, which lowers the index in the infrared, is left out.

| Wavelength (nm) | Least | Middle | Greatest | Mean | Birefringence |
| --- | --- | --- | --- | --- | --- |
| 193 | 1.440 | 1.446 | 1.446 | 1.444 | 0.006 |
| 248 | 1.409 | 1.414 | 1.415 | 1.413 | 0.006 |
| 355 | 1.389 | 1.394 | 1.395 | 1.393 | 0.006 |
| 405 | 1.385 | 1.390 | 1.391 | 1.389 | 0.006 |
| 486 | 1.381 | 1.386 | 1.387 | 1.385 | 0.005 |
| 589 | 1.379 | 1.384 | 1.384 | 1.382 | 0.005 |
| 656 | 1.378 | 1.382 | 1.383 | 1.381 | 0.005 |
| 1064 | 1.375 | 1.380 | 1.380 | 1.378 | 0.005 |
| 1550 | 1.374 | 1.379 | 1.379 | 1.377 | 0.005 |
| 2500 | 1.373 | 1.378 | 1.379 | 1.377 | 0.005 |
| 5000 | 1.373 | 1.378 | 1.378 | 1.376 | 0.005 |

The Abbe number is (n₅₈₉ − 1)/(n₄₈₆ − n₆₅₆) = 0.3821/0.00391 = 98. Infrared phonons and excitons, which are missing, would both lower it.

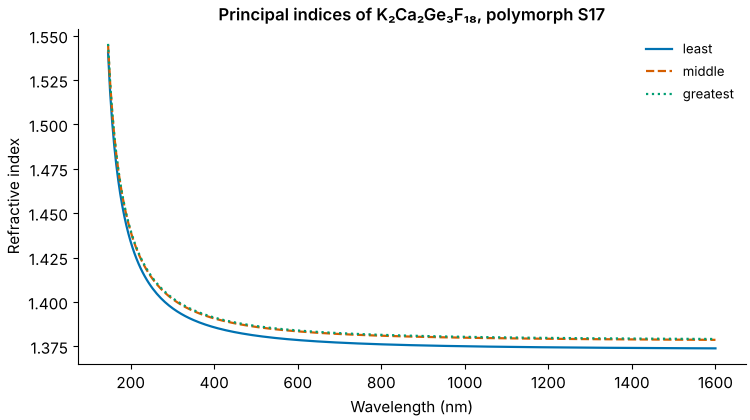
The three principal refractive indices where the crystal doesn't absorb by direct transitions, moved up by 1.57 eV to HSE06's gap. The lattice's part is left out.

Up to 6.45 eV the mean permittivity fits Sellmeier's form n² = 1.3342 + 0.5605 λ²/(λ² − 0.00943), with λ in µm, and misses by 9.4e-05 as a root mean square. From it come the group index, n − λ dn/dλ, and the dispersion of the group velocity, λ³/(2πc²) d²n/dλ². The lattice's part, which turns the dispersion negative in the infrared, is left out.

| Wavelength (nm) | Index | Group index | Dispersion (fs²/mm) |
| --- | --- | --- | --- |
| 193 | 1.444 | 1.620 | 255 |
| 248 | 1.413 | 1.498 | 137 |
| 355 | 1.393 | 1.428 | 73 |
| 405 | 1.389 | 1.415 | 60 |
| 486 | 1.385 | 1.402 | 48 |
| 589 | 1.382 | 1.394 | 38 |
| 656 | 1.381 | 1.390 | 33 |
| 1064 | 1.378 | 1.382 | 20 |
| 1550 | 1.377 | 1.379 | 13 |
| 2500 | 1.377 | 1.377 | 8 |

#### Excitons

The band structure's run gave the edges' curvatures along x, y and z, as inverse masses in units of the free electron's: 0.115, -0.010, 0.436 for holes and 1.554, 1.554, 1.470 for electrons. Their means are 0.180 and 1.526, so the reduced mass is μ = 1/(0.180 + 1.526) = 0.586. With the electronic permittivity ε = 1.89, the hydrogen model binds an exciton by 13.606 eV × μ/ε² = 2222 meV, at a radius of 0.529 Å × ε/μ = 1.7 Å. That radius is under 8 Å, the least at which the model is trusted here, so the number only says that the exciton is tightly bound.

#### Error bars

Each value was found again from the coarser mesh's spectrum, and with the gap raised by its own error bar. Its error bar is the root of the sum of the two changes' squares. That covers the sampling of the Brillouin zone alone. The last column has each value with r²SCAN+rVV10's own gap, and so shows how much it hangs on the functional. Neither covers excitons, local fields or the lattice's motion.

|  | Finer mesh | Coarser mesh | Gap raised by its error bar | ± | With no shift |
| --- | --- | --- | --- | --- | --- |
| Mean electronic permittivity after the shift | 1.895 | 1.894 | 1.894 | 0.000 | 1.986 |
| Least principal permittivity | 1.885 | 1.885 | 1.885 | 0.000 | 1.976 |
| Greatest principal permittivity | 1.900 | 1.900 | 1.899 | 0.001 | 1.992 |
| Mean index at 589 nm | 1.3821 | 1.3821 | 1.3820 | 0.0001 | 1.4176 |
| Birefringence at 589 nm without local fields | 0.0054 | 0.0056 | 0.0054 | 0.0002 | 0.0060 |
| Abbe number | 97.7 | 97.9 | 97.8 | 0.2 | 74.2 |
| Energy at which absorption first reaches 1 per µm (eV) | 9.130 | 9.107 | 9.137 | 0.024 | 7.584 |
| Absorption 0.5 eV above the least direct gap (1/µm) | 0.71 | 0.90 | 0.71 | 0.19 | 0.58 |
| Absorption 1 eV above the least direct gap (1/µm) | 11.49 | 8.78 | 11.50 | 2.71 | 9.56 |
| Reflectance at 589 nm (%) | 2.57 | 2.57 | 2.57 | 0.00 | 2.98 |

The error bar of HSE06's gaps is the 0.0065 eV between its two meshes, and covers the mesh alone.

#### Limits

The shift rests on HSE06. Another hybrid can give another gap, which the error bars don't cover.

The exciton's radius is too small for the hydrogen model, so its binding is only a rough size.

Local fields differ between the axes, so they can change the birefringence by far more than its error bar here. A self-consistent response to a field includes them, and this spectrum doesn't.

```

mean index at 589 nm: 1.423, not 1.382 (3% more)
local fields are still left out, and the other values, tables and pictures keep the first bands
wall time: 2902 s on 16 CPU cores (AMD EPYC)
```

Further known sources of error: the limited number of empty bands.

## Carrier masses of K2Ca2Ge3F18 (S17)

The bands are VASP's, in r²SCAN, with a Hubbard U where the polymorph has one.

The values are those of state S17, which stands for the polymorph.

### The bands

The cell, in Å, is the one relaxed in r²SCAN+rVV10, with 50 atoms. Tensors below are in its Cartesian frame, directions in square brackets are the nearest short multiples of its vectors, within 8°, and k-points are fractions of its reciprocal vectors.

```
   -4.8232     0.0000    -0.0001
    0.4394     0.0000    -9.1304
    0.0000   -15.3555     0.0000
```

The density was found in r²SCAN without spin–orbit coupling, in VASP, with plane waves to 500 eV on a 5×3×2 mesh. rVV10, which serves the forces, is left out.

VASP printed these iterations, with the energy, its change and the residuals:

```
       N       E                     dE             d eps       ncg     rms          rms(c)
DAV:   1    -0.435871895971E+03   -0.43587E+03   -0.10322E+01 11488   0.177E+01    0.304E+00
DAV:   2    -0.435803833627E+03    0.68062E-01   -0.11941E+00 13360   0.833E+00    0.310E+00
DAV:   3    -0.435802235986E+03    0.15976E-02   -0.11667E-01 13440   0.170E+00    0.260E+00
DAV:   4    -0.435797254312E+03    0.49817E-02   -0.27924E-02 13392   0.176E+00    0.110E+00
DAV:   5    -0.435794964881E+03    0.22894E-02   -0.11282E-02 13520   0.721E-01    0.397E-01
DAV:   6    -0.435794828962E+03    0.13592E-03   -0.28393E-03 15048   0.403E-01    0.247E-01
DAV:   7    -0.435794873762E+03   -0.44801E-04   -0.67445E-04  9904   0.355E-01    0.127E-01
DAV:   8    -0.435794950671E+03   -0.76908E-04   -0.81594E-04  8512   0.142E-01    0.452E-02
DAV:   9    -0.435794973836E+03   -0.23165E-04   -0.13051E-04  6032   0.637E-02    0.416E-02
DAV:  10    -0.435794985050E+03   -0.11214E-04   -0.62250E-05  5280   0.861E-02    0.221E-02
DAV:  11    -0.435794992479E+03   -0.74291E-05   -0.33785E-05  5192   0.410E-02
   1 F= -.43579499E+03 E0= -.43579499E+03  d E =-.514823E-22
```

Transport needs the bands' slopes within a few kT of each edge, which a uniform mesh smooths over where a valley is narrow. So the levels were found on an 8×6×4 mesh, and its spacing was then halved, up to three times, wherever a band bends sharply near an edge. That gave 119 distinct k-points, 78 of them on the uniform mesh. 47 valence and 4 conduction bands come within 1.2 eV of the edges, and BoltzTraP2 fitted each by a Fourier series that reaches 227 Å in real space. The density, the levels and the fit took 6582 s on 16 CPUs (AMD EPYC).

These are the levels in eV that VASP returned at those k-points, beginning with the nearest to either edge. V1 is the highest valence level and C1 the lowest conduction level.

| k | V3 | V2 | V1 | C1 | C2 | C3 |
| --- | --- | --- | --- | --- | --- | --- |
| (0, 0, 0) | −1.7212 | −1.5489 | −1.5441 | 5.5453 | 6.2752 | 6.3834 |
| (0, 0, 0.125) | −1.7212 | −1.5487 | −1.5443 | 5.5605 | 6.1693 | 6.4854 |
| (0, 0, 0.25) | −1.7215 | −1.5479 | −1.5446 | 5.6052 | 6.0275 | 6.6137 |
| (0, 0, 0.375) | −1.7219 | −1.5470 | −1.5452 | 5.6777 | 5.8935 | 6.7206 |
| (0, 0, 0.438) | −1.7221 | −1.5465 | −1.5455 | 5.7236 | 5.8320 | 6.7633 |
| (0, 0, 0.5) | −1.7224 | −1.5460 | −1.5460 | 5.7752 | 5.7752 | 6.7998 |
| (0.031, 0, 0.438) | −1.7221 | −1.5472 | −1.5461 | 5.7322 | 5.8400 | 6.7639 |
| (0.062, 0, 0) | −1.7205 | −1.5523 | −1.5464 | 5.5835 | 6.2923 | 6.4051 |
| (0.062, 0, 0.125) | −1.7207 | −1.5520 | −1.5466 | 5.5983 | 6.1919 | 6.5010 |
| (0.031, 0, 0.5) | −1.7225 | −1.5467 | −1.5467 | 5.7836 | 5.7836 | 6.7999 |
| (0, 0.042, 0.438) | −1.7222 | −1.5478 | −1.5469 | 5.7277 | 5.8359 | 6.7610 |
| (0, 0.042, 0.5) | −1.7225 | −1.5473 | −1.5473 | 5.7792 | 5.7792 | 6.7967 |
| (0.062, 0, 0.375) | −1.7219 | −1.5500 | −1.5477 | 5.7130 | 5.9237 | 6.7249 |
| (0.031, −0.042, 0.438) | −1.7226 | −1.5489 | −1.5478 | 5.7359 | 5.8435 | 6.7605 |
| (0.031, −0.042, 0.5) | −1.7229 | −1.5483 | −1.5483 | 5.7871 | 5.7871 | 6.7957 |
| (0.062, 0, 0.5) | −1.7228 | −1.5487 | −1.5487 | 5.8083 | 5.8083 | 6.8001 |
| (0, 0.083, 0) | −1.7212 | −1.5544 | −1.5494 | 5.5632 | 6.2828 | 6.3951 |
| (0, 0.083, 0.125) | −1.7214 | −1.5541 | −1.5495 | 5.5782 | 6.1803 | 6.4926 |
| (0, 0.083, 0.375) | −1.7221 | −1.5523 | −1.5504 | 5.6945 | 5.9081 | 6.7142 |
| (0, 0.083, 0.5) | −1.7227 | −1.5513 | −1.5513 | 5.7909 | 5.7909 | 6.7869 |
| (0.062, 0.083, 0.375) | −1.7209 | −1.5540 | −1.5518 | 5.7306 | 5.9392 | 6.7223 |
| (0.062, 0.083, 0.5) | −1.7223 | −1.5528 | −1.5528 | 5.8250 | 5.8250 | 6.7924 |
| (0.062, −0.083, 0) | −1.7228 | −1.5591 | −1.5528 | 5.5997 | 6.2997 | 6.4131 |
| (0.062, −0.083, 0.125) | −1.7228 | −1.5587 | −1.5529 | 5.6144 | 6.2017 | 6.5055 |
| (0.125, 0, 0) | −1.7203 | −1.5614 | −1.5532 | 5.6941 | 6.3407 | 6.4668 |
| (0.125, 0, 0.25) | −1.7216 | −1.5600 | −1.5541 | 5.7488 | 6.1312 | 6.6507 |
| (0.062, −0.083, 0.375) | −1.7235 | −1.5565 | −1.5541 | 5.7281 | 5.9369 | 6.7156 |
| (0.125, 0, 0.375) | −1.7231 | −1.5584 | −1.5552 | 5.8150 | 6.0109 | 6.7368 |
| (0.062, −0.083, 0.5) | −1.7241 | −1.5553 | −1.5553 | 5.8225 | 5.8225 | 6.7842 |
| (0.125, 0, 0.5) | −1.7249 | −1.5567 | −1.5567 | 5.9037 | 5.9037 | 6.8008 |
| (0.125, 0.083, 0.375) | −1.7223 | −1.5617 | −1.5586 | 5.8325 | 6.0262 | 6.7382 |
| (0.125, 0.083, 0.5) | −1.7243 | −1.5600 | −1.5600 | 5.9203 | 5.9203 | 6.7990 |
| (0.125, −0.083, 0.375) | −1.7248 | −1.5658 | −1.5626 | 5.8281 | 6.0222 | 6.7258 |
| (0.125, −0.083, 0.5) | −1.7265 | −1.5642 | −1.5642 | 5.9160 | 5.9160 | 6.7845 |
| (0, 0.167, 0) | −1.7205 | −1.5700 | −1.5645 | 5.6156 | 6.3025 | 6.4291 |
| (0, 0.167, 0.25) | −1.7214 | −1.5690 | −1.5650 | 5.6735 | 6.0786 | 6.6104 |
| (0, 0.167, 0.375) | −1.7222 | −1.5679 | −1.5657 | 5.7435 | 5.9509 | 6.6842 |
| (0.062, 0.167, 0.375) | −1.7206 | −1.5684 | −1.5661 | 5.7797 | 5.9820 | 6.6964 |
| (0.188, 0, 0.375) | −1.7261 | −1.5706 | −1.5664 | 5.9725 | 6.1439 | 6.7536 |
| (0, 0.167, 0.5) | −1.7230 | −1.5666 | −1.5666 | 5.8373 | 5.8373 | 6.7433 |
| (0.062, 0.167, 0.5) | −1.7225 | −1.5672 | −1.5672 | 5.8713 | 5.8713 | 6.7538 |
| (0.188, 0, 0.5) | −1.7289 | −1.5685 | −1.5685 | 6.0505 | 6.0505 | 6.8019 |
| (0.125, 0.167, 0) | −1.7183 | −1.5779 | −1.5697 | 5.7630 | 6.3636 | 6.5204 |
| (0.062, −0.167, 0.375) | −1.7245 | −1.5734 | −1.5707 | 5.7750 | 5.9776 | 6.6857 |
| (0.125, 0.167, 0.25) | −1.7203 | −1.5765 | −1.5708 | 5.8156 | 6.1803 | 6.6587 |
| (0.062, −0.167, 0.5) | −1.7252 | −1.5719 | −1.5719 | 5.8667 | 5.8667 | 6.7420 |
| (0.125, 0.167, 0.5) | −1.7249 | −1.5734 | −1.5734 | 5.9643 | 5.9643 | 6.7716 |
| (0.188, −0.083, 0.375) | −1.7265 | −1.5781 | −1.5741 | 5.9836 | 6.1535 | 6.7423 |
| (0.25, 0, 0) | −1.7138 | −1.5885 | −1.5750 | 6.0798 | 6.4959 | 6.6603 |
| (0.188, −0.083, 0.5) | −1.7298 | −1.5760 | −1.5760 | 6.0609 | 6.0609 | 6.7871 |
| (0.25, 0, 0.25) | −1.7188 | −1.5863 | −1.5768 | 6.1197 | 6.3849 | 6.7329 |
| (0.125, −0.167, 0) | −1.7229 | −1.5865 | −1.5778 | 5.7546 | 6.3653 | 6.4961 |
| (0.125, −0.167, 0.25) | −1.7246 | −1.5849 | −1.5788 | 5.8074 | 6.1739 | 6.6390 |
| (0.25, 0, 0.5) | −1.7273 | −1.5814 | −1.5814 | 6.2308 | 6.2308 | 6.8039 |
| (0.125, −0.167, 0.5) | −1.7282 | −1.5815 | −1.5815 | 5.9566 | 5.9566 | 6.7487 |
| (0, 0.25, 0.375) | −1.7202 | −1.5917 | −1.5893 | 5.8217 | 6.0181 | 6.6140 |
| (0.25, 0.167, 0) | −1.7227 | −1.6041 | −1.5894 | 6.1323 | 6.5082 | 6.7080 |
| (0, 0.25, 0.5) | −1.7217 | −1.5904 | −1.5904 | 5.9109 | 5.9109 | 6.6662 |
| (0.375, 0, 0) | −1.6598 | −1.6048 | −1.5911 | 6.5298 | 6.6489 | 6.7753 |
| (0.25, 0.167, 0.25) | −1.7243 | −1.6017 | −1.5914 | 6.1702 | 6.4162 | 6.7539 |
| (0.375, 0, 0.25) | −1.6640 | −1.6026 | −1.5930 | 6.5453 | 6.6283 | 6.7892 |
| (0.5, 0, 0) | −1.6351 | −1.6060 | −1.5937 | 6.7038 | 6.7128 | 6.8679 |
| (0.062, −0.25, 0.375) | −1.7216 | −1.5982 | −1.5954 | 5.8509 | 6.0426 | 6.6202 |
| (0.5, 0, 0.25) | −1.6391 | −1.6041 | −1.5957 | 6.7053 | 6.7117 | 6.8711 |
| (0.25, 0.167, 0.5) | −1.7287 | −1.5963 | −1.5963 | 6.2748 | 6.2748 | 6.8082 |
| (0.062, −0.25, 0.5) | −1.7235 | −1.5966 | −1.5966 | 5.9380 | 5.9380 | 6.6702 |
| (0.375, 0, 0.5) | −1.6731 | −1.5974 | −1.5974 | 6.5847 | 6.5847 | 6.8220 |
| (0.5, 0, 0.5) | −1.6478 | −1.5998 | −1.5998 | 6.7086 | 6.7086 | 6.8815 |
| (0.25, −0.167, 0) | −1.7030 | −1.6114 | −1.6003 | 6.1252 | 6.5144 | 6.6711 |
| (0.25, −0.167, 0.25) | −1.7072 | −1.6091 | −1.6013 | 6.1635 | 6.4150 | 6.7194 |
| (0.375, 0.167, 0) | −1.6693 | −1.6179 | −1.6041 | 6.5486 | 6.6502 | 6.8003 |
| (0.25, −0.167, 0.5) | −1.7140 | −1.6045 | −1.6045 | 6.2698 | 6.2698 | 6.7719 |
| (0.375, 0.167, 0.25) | −1.6735 | −1.6157 | −1.6060 | 6.5621 | 6.6334 | 6.8123 |
| (0.5, 0.167, 0) | −1.6365 | −1.6173 | −1.6075 | 6.7068 | 6.7151 | 6.8757 |
| (0.5, 0.167, 0.25) | −1.6402 | −1.6157 | −1.6088 | 6.7082 | 6.7140 | 6.8790 |
| (0.375, −0.167, 0) | −1.6526 | −1.6208 | −1.6106 | 6.5593 | 6.6601 | 6.7692 |
| (0.375, 0.167, 0.5) | −1.6832 | −1.6108 | −1.6108 | 6.5962 | 6.5962 | 6.8424 |
| (0.375, −0.167, 0.25) | −1.6566 | −1.6185 | −1.6113 | 6.5733 | 6.6442 | 6.7803 |
| (0.5, 0.167, 0.5) | −1.6482 | −1.6121 | −1.6121 | 6.7112 | 6.7112 | 6.8902 |
| (0.375, −0.167, 0.5) | −1.6641 | −1.6141 | −1.6141 | 6.6079 | 6.6079 | 6.8091 |
| (0, 0.333, 0) | −1.7101 | −1.6241 | −1.6166 | 5.8101 | 6.3006 | 6.5511 |
| (0, 0.333, 0.25) | −1.7118 | −1.6225 | −1.6172 | 5.8617 | 6.1995 | 6.4854 |
| (0.125, 0.333, 0) | −1.7149 | −1.6275 | −1.6176 | 5.9425 | 6.3683 | 6.6380 |
| (0.125, 0.333, 0.25) | −1.7176 | −1.6259 | −1.6189 | 5.9890 | 6.2862 | 6.5587 |
| (0, 0.333, 0.5) | −1.7155 | −1.6195 | −1.6195 | 6.0054 | 6.0054 | 6.5642 |
| (0.125, 0.333, 0.5) | −1.7239 | −1.6222 | −1.6222 | 6.1177 | 6.1177 | 6.6222 |
| (0.25, 0.333, 0) | −1.7203 | −1.6472 | −1.6316 | 6.2629 | 6.5243 | 6.7664 |
| (0.5, 0.333, 0) | −1.6395 | −1.6371 | −1.6329 | 6.7135 | 6.7189 | 6.8979 |
| (0.5, 0.333, 0.25) | −1.6425 | −1.6367 | −1.6335 | 6.7144 | 6.7183 | 6.9006 |
| (0.25, 0.333, 0.25) | −1.7216 | −1.6450 | −1.6338 | 6.2949 | 6.4808 | 6.7245 |
| (0.375, 0.333, 0) | −1.6762 | −1.6414 | −1.6344 | 6.6003 | 6.6608 | 6.8347 |
| (0.5, 0.333, 0.5) | −1.6480 | −1.6351 | −1.6351 | 6.7166 | 6.7166 | 6.9109 |
| (0.125, −0.333, 0) | −1.7081 | −1.6434 | −1.6353 | 5.9313 | 6.3678 | 6.5978 |
| (0.375, 0.333, 0.25) | −1.6801 | −1.6407 | −1.6358 | 6.6093 | 6.6521 | 6.8409 |
| (0.125, −0.333, 0.25) | −1.7111 | −1.6415 | −1.6359 | 5.9782 | 6.2809 | 6.5422 |
| (0.125, −0.333, 0.5) | −1.7182 | −1.6380 | −1.6380 | 6.1084 | 6.1084 | 6.6074 |
| (0.375, 0.333, 0.5) | −1.6883 | −1.6386 | −1.6386 | 6.6307 | 6.6307 | 6.8591 |
| (0.25, 0.333, 0.5) | −1.7253 | −1.6393 | −1.6393 | 6.3803 | 6.3803 | 6.7498 |
| (0.5, 0.5, 0) | −1.6480 | −1.6410 | −1.6410 | 6.7189 | 6.7189 | 6.9299 |
| (0.5, 0.5, 0.25) | −1.6477 | −1.6427 | −1.6427 | 6.7191 | 6.7191 | 6.9271 |
| (0.5, 0.5, 0.5) | −1.6464 | −1.6452 | −1.6452 | 6.7194 | 6.7194 | 6.9244 |
| (0.375, −0.333, 0.25) | −1.6576 | −1.6525 | −1.6458 | 6.6302 | 6.6643 | 6.7897 |
| (0.375, −0.333, 0.5) | −1.6641 | −1.6469 | −1.6469 | 6.6486 | 6.6486 | 6.8143 |
| (0.375, 0.5, 0) | −1.6757 | −1.6534 | −1.6470 | 6.6516 | 6.6624 | 6.8321 |
| (0.375, 0.5, 0.25) | −1.6788 | −1.6527 | −1.6482 | 6.6539 | 6.6622 | 6.8354 |
| (0.375, −0.333, 0) | −1.6591 | −1.6512 | −1.6485 | 6.6220 | 6.6700 | 6.7820 |
| (0.375, 0.5, 0.5) | −1.6844 | −1.6505 | −1.6505 | 6.6591 | 6.6591 | 6.8465 |
| (0.25, −0.333, 0.25) | −1.6966 | −1.6619 | −1.6584 | 6.2912 | 6.4828 | 6.6856 |
| (0.25, −0.333, 0.5) | −1.7046 | −1.6587 | −1.6587 | 6.3794 | 6.3794 | 6.7056 |
| (0.25, −0.333, 0) | −1.6917 | −1.6643 | −1.6592 | 6.2584 | 6.5242 | 6.7265 |
| (0.125, 0.5, 0) | −1.6931 | −1.6873 | −1.6718 | 6.1764 | 6.1816 | 6.6703 |
| (0.25, 0.5, 0) | −1.7108 | −1.6878 | −1.6721 | 6.4237 | 6.4315 | 6.7290 |
| (0.125, 0.5, 0.25) | −1.6948 | −1.6843 | −1.6735 | 6.2082 | 6.2126 | 6.5604 |
| (0, 0.5, 0) | −1.6848 | −1.6744 | −1.6744 | 6.0783 | 6.0783 | 6.6457 |
| (0.25, 0.5, 0.25) | −1.7139 | −1.6853 | −1.6747 | 6.4417 | 6.4496 | 6.6868 |
| (0, 0.5, 0.25) | −1.6832 | −1.6756 | −1.6756 | 6.1138 | 6.1138 | 6.5017 |
| (0, 0.5, 0.5) | −1.6801 | −1.6781 | −1.6781 | 6.1674 | 6.1674 | 6.3927 |
| (0.125, 0.5, 0.5) | −1.6988 | −1.6786 | −1.6786 | 6.2563 | 6.2563 | 6.4692 |
| (0.25, 0.5, 0.5) | −1.7178 | −1.6801 | −1.6801 | 6.4693 | 6.4693 | 6.6540 |

BoltzTraP2 returned −1.5441 eV for the valence band's top and 5.5453 eV for the conduction band's bottom. Their difference is a gap of 7.089 eV, against 7.031 eV in the run that relaxed the cell, which had rVV10 and other settings. A semilocal gap is too narrow, and a hybrid functional widens it by mixing in exact exchange. In separate runs in our DFT code, the dielectric-dependent hybrid of r²SCAN made this state's gap 5.696 eV wider than r²SCAN did, so for transport the two sides were moved that much further apart. That matters only for carriers that heat excites across it, and leaves the masses as they are.

A series can swing between its points, so 28 further k-points beside the edges were calculated and kept out of the fit:

| k | V1 calculated | V1 fitted | C1 calculated | C1 fitted |
| --- | --- | --- | --- | --- |
| (0.004, −0.012, −0.011) | −1.5442 | −1.5442 | 5.5459 | 5.5455 |
| (−0.02, −0.009, 0.028) | −1.5444 | −1.5443 | 5.5502 | 5.5476 |
| (−0.012, 0.032, −0.071) | −1.5451 | −1.5451 | 5.5542 | 5.5519 |
| (−0.051, 0.059, 0.057) | −1.5489 | −1.5490 | 5.5821 | 5.5811 |
| (0.004, −0.012, 0.239) | −1.5447 | −1.5447 | 5.6007 | 5.5998 |
| (−0.02, −0.009, 0.278) | −1.5449 | −1.5449 | 5.6232 | 5.6156 |
| (−0.012, 0.032, 0.179) | −1.5454 | −1.5453 | 5.5802 | 5.5769 |
| (−0.051, 0.059, 0.307) | −1.5497 | −1.5495 | 5.6668 | 5.6479 |
| (0.004, −0.012, 0.489) | −1.5460 | −1.5461 | 5.7664 | 5.7733 |
| (−0.02, −0.009, −0.472) | −1.5460 | −1.5461 | 5.7548 | 5.7641 |
| (−0.012, 0.032, 0.429) | −1.5464 | −1.5464 | 5.7208 | 5.7167 |
| (−0.051, 0.059, −0.443) | −1.5507 | −1.5508 | 5.7583 | 5.7711 |
| (0.004, 0.155, −0.011) | −1.5618 | −1.5618 | 5.6065 | 5.6080 |
| (−0.02, 0.158, 0.028) | −1.5635 | −1.5635 | 5.6123 | 5.6113 |
| (−0.012, 0.199, −0.071) | −1.5733 | −1.5727 | 5.6497 | 5.6419 |
| (−0.051, 0.226, 0.057) | −1.5845 | −1.5836 | 5.6962 | 5.6729 |
| (0.004, 0.155, 0.239) | −1.5621 | −1.5622 | 5.6597 | 5.6620 |
| (−0.02, 0.158, 0.278) | −1.5640 | −1.5640 | 5.6831 | 5.6752 |
| (−0.012, 0.199, 0.179) | −1.5735 | −1.5730 | 5.6745 | 5.6663 |
| (−0.051, 0.226, 0.307) | −1.5856 | −1.5851 | 5.7761 | 5.7526 |
| (0.129, −0.012, −0.011) | −1.5541 | −1.5540 | 5.7026 | 5.7018 |
| (0.105, −0.009, 0.028) | −1.5509 | −1.5509 | 5.6528 | 5.6575 |
| (0.113, 0.032, −0.071) | −1.5518 | −1.5520 | 5.6752 | 5.6775 |
| (0.074, 0.059, 0.057) | −1.5491 | −1.5493 | 5.6113 | 5.6081 |
| (0.129, −0.012, 0.239) | −1.5550 | −1.5549 | 5.7524 | 5.7520 |
| (0.105, −0.009, 0.278) | −1.5518 | −1.5518 | 5.7214 | 5.7190 |
| (0.113, 0.032, 0.179) | −1.5521 | −1.5523 | 5.6995 | 5.7014 |
| (0.074, 0.059, 0.307) | −1.5500 | −1.5498 | 5.6946 | 5.6803 |

Over all the bands, weighted by how near each level is to its edge, the root mean square miss is 2.5 meV. The series doesn't overshoot the calculated edges.

### Valleys and band edges

A valley is a minimum of a band's distance from the gap. Minima with a barrier of under 15 meV between them count as one valley, which is placed at a point of symmetry if it holds one, and its depth is that of its lowest point. These lie within 0.3 eV of their edge. Copies are those that symmetry makes, less any that are joined in that way, and more copies or bands hold more carriers at the same energy.

| Carriers | k | Depth (eV) | Copies | Bands |
| --- | --- | --- | --- | --- |
| holes | (0, 0, 0) | 0.000 | 1 | 1 |
| holes | (0, 0, 0.5) | 0.002 | 1 | 1 |
| holes | (0.5, 0, 0) | 0.091 | 1 | 1 |
| holes | (0.5, 0.5, 0.5) | 0.102 | 1 | 1 |
| holes | (0, 0.5, 0.5) | 0.136 | 1 | 2 |
| holes | (0.5, 0, 0) | 0.141 | 1 | 1 |
| holes | (0.5, 0, 0.5) | 0.162 | 1 | 1 |
| holes | (0.5, 0, 0) | 0.196 | 1 | 1 |
| holes | (0.5, 0.5, 0.5) | 0.209 | 1 | 1 |
| holes | (0, 0.5, 0) | 0.267 | 1 | 2 |
| electrons | (0, 0, 0) | 0.000 | 1 | 1 |

The highest valence band is 0.14 eV wide among the calculated points, and the lowest conduction band 1.17 eV.

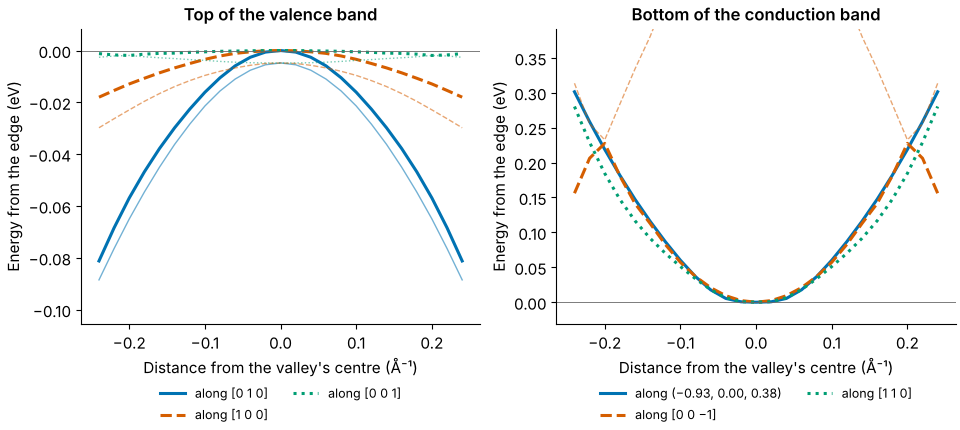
The interpolated bands of K2Ca2Ge3F18 (S17) near each edge, in r²SCAN, along the three principal axes of that side's conductivity. Thick lines are the band at the edge, and thin ones any of the next three that come into view. The two panels have their own scales.

The band at the holes' edge, in eV from that edge, through k = (0, 0, 0):

| Distance (Å⁻¹) | Along [0 1 0] | Along [1 0 0] | Along [0 0 1] |
| --- | --- | --- | --- |
| −0.24 | −0.0812 | −0.0180 | −0.0012 |
| −0.22 | −0.0684 | −0.0154 | −0.0017 |
| −0.20 | −0.0569 | −0.0129 | −0.0019 |
| −0.18 | −0.0468 | −0.0107 | −0.0014 |
| −0.16 | −0.0378 | −0.0086 | −0.0011 |
| −0.14 | −0.0298 | −0.0067 | −0.0010 |
| −0.12 | −0.0226 | −0.0050 | −0.0007 |
| −0.10 | −0.0161 | −0.0034 | −0.0005 |
| −0.08 | −0.0105 | −0.0021 | −0.0003 |
| −0.06 | −0.0059 | −0.0011 | −0.0002 |
| −0.04 | −0.0026 | −0.0005 | −0.0001 |
| −0.02 | −0.0006 | −0.0001 | 0.0000 |
| 0.00 | 0.0000 | 0.0000 | 0.0000 |
| 0.02 | −0.0006 | −0.0001 | 0.0000 |
| 0.04 | −0.0026 | −0.0005 | −0.0001 |
| 0.06 | −0.0059 | −0.0011 | −0.0002 |
| 0.08 | −0.0105 | −0.0021 | −0.0003 |
| 0.10 | −0.0161 | −0.0034 | −0.0005 |
| 0.12 | −0.0226 | −0.0050 | −0.0007 |
| 0.14 | −0.0298 | −0.0067 | −0.0010 |
| 0.16 | −0.0378 | −0.0086 | −0.0011 |
| 0.18 | −0.0468 | −0.0107 | −0.0014 |
| 0.20 | −0.0569 | −0.0129 | −0.0019 |
| 0.22 | −0.0684 | −0.0154 | −0.0017 |
| 0.24 | −0.0812 | −0.0180 | −0.0012 |

Its rise is its mean move away from the gap at ±0.04 Å⁻¹, and a parabola has m/mₑ = 3.81 eV Å² × k² over that rise. These masses are the fitted series' at this one point, and the next section's average over all the warm carriers. A rise that is smaller than the fit's miss of 2.5 meV gives only a rough one.

| Along | Rise (meV) | Mass (mₑ) |
| --- | --- | --- |
| [0 1 0] | 2.60 | 2.3 |
| [1 0 0] | 0.50 | 12 |
| [0 0 1] | 0.10 | flat |

The band at the electrons' edge, in eV from that edge, through k = (0, 0, 0):

| Distance (Å⁻¹) | Along (−0.93, 0.00, 0.38) | Along [0 0 −1] | Along [1 1 0] |
| --- | --- | --- | --- |
| −0.24 | 0.3014 | 0.1561 | 0.2803 |
| −0.22 | 0.2585 | 0.2062 | 0.2290 |
| −0.20 | 0.2188 | 0.2275 | 0.1845 |
| −0.18 | 0.1818 | 0.1809 | 0.1473 |
| −0.16 | 0.1474 | 0.1414 | 0.1166 |
| −0.14 | 0.1159 | 0.1128 | 0.0915 |
| −0.12 | 0.0868 | 0.0828 | 0.0701 |
| −0.10 | 0.0601 | 0.0572 | 0.0511 |
| −0.08 | 0.0366 | 0.0367 | 0.0335 |
| −0.06 | 0.0177 | 0.0208 | 0.0180 |
| −0.04 | 0.0054 | 0.0093 | 0.0064 |
| −0.02 | 0.0006 | 0.0023 | 0.0008 |
| 0.00 | 0.0000 | 0.0000 | 0.0000 |
| 0.02 | 0.0006 | 0.0023 | 0.0008 |
| 0.04 | 0.0054 | 0.0093 | 0.0064 |
| 0.06 | 0.0177 | 0.0208 | 0.0180 |
| 0.08 | 0.0366 | 0.0367 | 0.0335 |
| 0.10 | 0.0601 | 0.0572 | 0.0511 |
| 0.12 | 0.0868 | 0.0828 | 0.0701 |
| 0.14 | 0.1159 | 0.1128 | 0.0915 |
| 0.16 | 0.1474 | 0.1414 | 0.1166 |
| 0.18 | 0.1818 | 0.1809 | 0.1473 |
| 0.20 | 0.2188 | 0.2275 | 0.1845 |
| 0.22 | 0.2585 | 0.2062 | 0.2290 |
| 0.24 | 0.3014 | 0.1561 | 0.2803 |

Its rises and masses are found in the same way.

| Along | Rise (meV) | Mass (mₑ) |
| --- | --- | --- |
| (−0.93, 0.00, 0.38) | 5.40 | 1.1 |
| [0 0 −1] | 9.30 | 0.66 |
| [1 1 0] | 6.40 | 0.95 |

### Effective masses

The mass that counts for conduction averages over every valley and band that the carriers occupy. With one time τ between collisions, σ = ne²τ/m, so the calculated σ/τ and n give the tensor 1/m without any knowledge of τ.

For holes at 300 K, BoltzTraP2 returned these densities and conductivities, with σ/τ in 10¹⁶ S/(m s):

| Fermi level into the band (eV) | Holes per cm³ | xx | xy | xz | yy | yz | zz |
| --- | --- | --- | --- | --- | --- | --- | --- |
| −0.290 | 1.10×10¹⁶ | 0.0017 | 0.0000 | −0.0009 | 0.0001 | 0.0000 | 0.0096 |
| −0.270 | 2.39×10¹⁶ | 0.0037 | 0.0000 | −0.0020 | 0.0003 | 0.0000 | 0.0208 |
| −0.250 | 5.18×10¹⁶ | 0.0080 | 0.0000 | −0.0044 | 0.0006 | 0.0000 | 0.0451 |
| −0.230 | 1.12×10¹⁷ | 0.0173 | 0.0000 | −0.0095 | 0.0014 | 0.0000 | 0.0978 |
| −0.210 | 2.44×10¹⁷ | 0.0374 | 0.0000 | −0.0206 | 0.0029 | 0.0000 | 0.2119 |
| −0.190 | 5.28×10¹⁷ | 0.0811 | 0.0000 | −0.0446 | 0.0064 | 0.0000 | 0.4592 |
| −0.170 | 1.14×10¹⁸ | 0.1758 | 0.0000 | −0.0967 | 0.0138 | 0.0000 | 0.9950 |
| −0.150 | 2.48×10¹⁸ | 0.3806 | 0.0000 | −0.2093 | 0.0299 | 0.0000 | 2.1551 |
| −0.130 | 5.36×10¹⁸ | 0.8234 | 0.0000 | −0.4529 | 0.0647 | 0.0000 | 4.6638 |
| −0.110 | 1.16×10¹⁹ | 1.7770 | 0.0000 | −0.9778 | 0.1397 | 0.0000 | 10.0728 |
| −0.090 | 2.50×10¹⁹ | 3.8156 | 0.0000 | −2.1012 | 0.3005 | 0.0000 | 21.6654 |
| −0.070 | 5.34×10¹⁹ | 8.1061 | 0.0000 | −4.4715 | 0.6413 | 0.0000 | 46.1937 |

Between those rows, the 1.0×10¹⁷ holes per cm³ of a net doping of 10¹⁷ have this σ/τ, in the same unit:

```
    0.015369     0.000000    -0.008451
    0.000000     0.001206     0.000000
   -0.008451     0.000000     0.086991
```

Dividing by ne²/mₑ = 0.2818, also in that unit, gives 1/m in 1/mₑ:

```
    0.05454     0.00000    -0.02999
    0.00000     0.00428     0.00000
   -0.02999     0.00000     0.30870
```

Its principal masses are 3.2 along [0 −1 0], 20 along [−1 0 0] and over 30 along [0 0 −1]. The conductivity mass of grains side by side is their harmonic mean, 8.16 mₑ. The Fermi level lies 0.233 eV from the edge, inside the gap, where one parabolic band of free electrons would hold 3.06×10¹⁵ per cm³. The density-of-states mass is therefore (1.00×10¹⁷/3.06×10¹⁵)^(2/3) = 10.2 mₑ.

With four different tenths of the k-points left out of the fit, though never the two at the edges, the conductivity mass is 8.167, 8.176, 8.149 and 8.150. Its largest change, 0.014 mₑ, is taken as the error from the sampling.

For electrons at 300 K, BoltzTraP2 returned these densities and conductivities, with σ/τ in 10¹⁶ S/(m s):

| Fermi level into the band (eV) | Electrons per cm³ | xx | xy | xz | yy | yz | zz |
| --- | --- | --- | --- | --- | --- | --- | --- |
| −0.190 | 1.03×10¹⁶ | 0.0446 | 0.0000 | −0.0026 | 0.0394 | 0.0000 | 0.0394 |
| −0.170 | 2.24×10¹⁶ | 0.0967 | 0.0000 | −0.0057 | 0.0855 | 0.0000 | 0.0853 |
| −0.150 | 4.84×10¹⁶ | 0.2095 | 0.0000 | −0.0123 | 0.1851 | 0.0000 | 0.1848 |
| −0.130 | 1.05×10¹⁷ | 0.4535 | 0.0000 | −0.0266 | 0.4007 | 0.0000 | 0.4000 |
| −0.110 | 2.27×10¹⁷ | 0.9803 | 0.0000 | −0.0576 | 0.8662 | 0.0000 | 0.8644 |
| −0.090 | 4.88×10¹⁷ | 2.1123 | 0.0000 | −0.1239 | 1.8659 | 0.0000 | 1.8613 |
| −0.070 | 1.04×10¹⁸ | 4.5212 | 0.0000 | −0.2646 | 3.9917 | 0.0000 | 3.9778 |
| −0.050 | 2.20×10¹⁸ | 9.5459 | 0.0000 | −0.5561 | 8.4192 | 0.0000 | 8.3718 |
| −0.030 | 4.53×10¹⁸ | 19.6308 | 0.0000 | −1.1315 | 17.2851 | 0.0000 | 17.1093 |
| −0.010 | 8.90×10¹⁸ | 38.5691 | 0.0000 | −2.1717 | 33.9005 | 0.0000 | 33.2418 |
| +0.010 | 1.64×10¹⁹ | 70.8411 | 0.0000 | −3.7960 | 62.2914 | 0.0000 | 60.0033 |
| +0.030 | 2.77×10¹⁹ | 119.9150 | 0.0000 | −5.8409 | 106.1840 | 0.0000 | 99.2993 |
| +0.050 | 4.35×10¹⁹ | 186.9770 | 0.0000 | −7.7481 | 168.6120 | 0.0000 | 151.2460 |
| +0.070 | 6.35×10¹⁹ | 271.1060 | 0.0000 | −8.8280 | 252.2990 | 0.0000 | 215.5000 |
| +0.090 | 8.73×10¹⁹ | 369.9330 | 0.0000 | −8.7359 | 359.4940 | 0.0000 | 292.6510 |

Between those rows, the 1.0×10¹⁷ electrons per cm³ of a net doping of 10¹⁷ have this σ/τ, in the same unit:

```
    0.4326     0.0000    -0.0254
    0.0000     0.3823     0.0000
   -0.0254     0.0000     0.3816
```

Dividing by ne²/mₑ = 0.2818, also in that unit, gives 1/m in 1/mₑ:

```
    1.535     0.000    -0.090
    0.000     1.357     0.000
   -0.090     0.000     1.354
```

Its principal masses are 0.64 along (0.92, 0.00, −0.38), 0.74 along [0 0 −1] and 0.76 along [−1 −1 0]. The conductivity mass of grains side by side is their harmonic mean, 0.706 mₑ. The Fermi level lies 0.131 eV from the edge, inside the gap, where one parabolic band of free electrons would hold 1.56×10¹⁷ per cm³. The density-of-states mass is therefore (1.00×10¹⁷/1.56×10¹⁷)^(2/3) = 0.742 mₑ.

With four different tenths of the k-points left out of the fit, though never the two at the edges, the conductivity mass is 0.6992, 0.7429, 0.7324 and 0.7015. Its largest change, 0.036 mₑ, is taken as the error from the sampling. BoltzTraP2's four fits and sums, for both carriers, took 54 s on 4 CPUs (AMD EPYC).

Hotter carriers reach further from the edge, where a band is no longer a parabola and other valleys begin:

| Carriers | T (K) | Lightest | Middle | Heaviest | Conductivity mass | Density-of-states mass |
| --- | --- | --- | --- | --- | --- | --- |
| holes | 300 | 3.20 | 19.6 | over 30 | 8.16 | 10.2 |
| holes | 600 | 6.02 | 29.2 | over 30 | 14.7 | 10.3 |
| holes | 900 | 10.5 | over 30 | over 30 | 24.0 | 10.4 |
| electrons | 300 | 0.636 | 0.737 | 0.759 | 0.706 | 0.742 |
| electrons | 600 | 0.668 | 0.686 | 0.792 | 0.711 | 0.741 |
| electrons | 900 | 0.673 | 0.700 | 0.791 | 0.718 | 0.743 |

### The undoped crystal

A band holds carriers as N = 2(m kT/2πħ²)^(3/2) levels at its edge would, with m the density-of-states mass above. Heat then excites nᵢ = √(N_c N_v) exp(−E_g/2kT) of each kind. The gap is 7.089 + 5.696 = 12.785 eV, with the correction from the dielectric-dependent hybrid of r²SCAN, and is kept at its value for atoms at rest. Hybrids differ in how much exact exchange they mix in, and so in the gap. In the calculation of this polymorph's optics, HSE06 widens it by 8.597 − 7.030 = 1.567 eV. That would multiply nᵢ at 300 K by exp((5.696 − 1.567) eV/2kT), which is about 4.8×10³⁴, and shows how uncertain nᵢ is.

| T (K) | N_c (per cm³) | N_v (per cm³) | E_g/2kT | nᵢ (per cm³) | Fermi level above the valence top (eV) |
| --- | --- | --- | --- | --- | --- |
| 300 | 1.60×10¹⁹ | 8.21×10²⁰ | 247.28 | 4.65×10⁻⁸⁸ | 6.444 |
| 600 | 4.53×10¹⁹ | 2.35×10²¹ | 123.64 | 6.57×10⁻³⁴ | 6.495 |
| 900 | 8.35×10¹⁹ | 4.40×10²¹ | 82.43 | 9.66×10⁻¹⁶ | 6.546 |

### The Hall effect

With one kind of carrier alone, a Hall measurement gives n/r in place of the carriers' density n. With one time between collisions, the factor r is 1 for a single parabolic band, and departs from it where bands are warped or where light and heavy carriers conduct together. The sums were taken on a mesh of 105×55×33. For each carrier, S is the sum of v²(−∂f/∂E) along an axis, in 1/mₑ, and A is that of the slopes times the band's curvature in the plane of two axes, in 1/mₑ². For a field along axis 3, r₃ = A₁₂/(S₁S₂), and likewise for the others. None is given where the carriers would have to move along an axis with a mass over 3, since they would hop. A time that changes with energy would raise r. The fit and these sums took 36 s on 16 CPUs (AMD EPYC).

For electrons, axes 1, 2 and 3 lie along (−0.92, 0.00, 0.38), [0 0 1] and [−1 −1 0].

| T (K) | Per cm³ | S₁ | S₂ | S₃ | A₂₃ | A₁₃ | A₁₂ | r₁ | r₂ | r₃ |
| --- | --- | --- | --- | --- | --- | --- | --- | --- | --- | --- |
| 300 | 10¹⁷ | 1.572 | 1.356 | 1.317 | 1.778 | 2.019 | 2.066 | 1.00 | 0.98 | 0.97 |
| 300 | 10¹⁹ | 1.567 | 1.351 | 1.293 | 1.738 | 1.975 | 2.055 | 0.99 | 0.97 | 0.97 |
| 300 | 10²⁰ | 1.473 | 1.490 | 1.213 | 1.818 | 1.781 | 2.237 | 1.01 | 1.00 | 1.02 |
| 600 | 10¹⁷ | 1.490 | 1.457 | 1.269 | 1.854 | 1.869 | 2.159 | 1.00 | 0.99 | 0.99 |
| 600 | 10¹⁹ | 1.484 | 1.465 | 1.266 | 1.861 | 1.858 | 2.166 | 1.00 | 0.99 | 1.00 |
| 600 | 10²⁰ | 1.433 | 1.543 | 1.271 | 1.977 | 1.818 | 2.237 | 1.01 | 1.00 | 1.01 |
| 900 | 10¹⁷ | 1.425 | 1.486 | 1.269 | 1.905 | 1.806 | 2.128 | 1.01 | 1.00 | 1.01 |
| 900 | 10¹⁹ | 1.420 | 1.489 | 1.269 | 1.910 | 1.801 | 2.129 | 1.01 | 1.00 | 1.01 |
| 900 | 10²⁰ | 1.385 | 1.506 | 1.274 | 1.947 | 1.773 | 2.113 | 1.01 | 1.01 | 1.01 |

### Limits

A mass's error bar is its largest change when a tenth of the k-points is left out of the fit. That covers the sampling alone, and not the functional or the model. Two of the holes' bands meet within 0.1 eV of the edge. The series rounds such a crossing, which can move the mass by more than its error bar. No Boltzmann mobility is given for holes. The holes' conductivity mass is over 3 electron masses, so they would go only about an atomic spacing between collisions, and band transport doesn't describe them. No Boltzmann mobility is given for electrons. It would need the static permittivity and the elastic constants of this cell from DFT. Whether the crystal can be doped is a question for its defects.
